# Simulated properties of Na8Li7Ga7Cu8Br30, polymorph F1

The nominal charges in Na8Li7Ga7Cu8Br30 are Na +1, Li +1, Ga +1, Cu +1 and Br -1. A structure search gave the polymorphs and their orderings their names. “The learned potential” is the interatomic potential of that search. These logs supplement a report on the compound, whose other calculations supply the inputs that aren't derived here.

F1-1, one ordering of polymorph F1, as relaxed in r²SCAN+rVV10 with no U, in fractional coordinates:
P1; a 10.736, b 12.590, c 13.314, α 112.2, β 96.9, γ 112.0
Na 0.443 0.448 0.968
Na 0.354 0.408 0.257
Na 0.779 0.372 0.902
Na 0.541 0.010 0.842
Na 0.107 0.037 0.199
Na 0.251 0.396 0.535
Na 0.995 0.012 0.482
Na 0.431 0.947 0.132
Li 0.821 0.173 0.304
Li 0.647 0.753 0.244
Li 0.605 0.294 0.141
Li 0.174 0.541 0.081
Li 0.956 0.218 0.058
Li 0.493 0.247 0.392
Li 0.061 0.494 0.350
Ga 0.709 0.868 0.006
Ga 0.202 0.076 0.876
Ga 0.904 0.499 0.606
Ga 0.662 0.075 0.574
Ga 0.061 0.701 0.899
Ga 0.306 0.884 0.390
Ga 0.664 0.563 0.780
Cu 0.503 0.750 0.505
Cu 0.841 0.551 0.271
Cu 0.679 0.661 0.657
Cu 0.471 0.725 0.929
Cu 0.940 0.224 0.709
Cu 0.889 0.679 0.759
Cu 0.349 0.153 0.632
Cu 0.103 0.774 0.572
Br 0.079 0.283 0.290
Br 0.831 0.939 0.228
Br 0.610 0.530 0.210
Br 0.153 0.601 0.573
Br 0.961 0.260 0.550
Br 0.708 0.862 0.457
Br 0.320 0.819 0.890
Br 0.061 0.487 0.870
Br 0.829 0.148 0.826
Br 0.379 0.171 0.178
Br 0.136 0.798 0.115
Br 0.941 0.448 0.130
Br 0.512 0.473 0.478
Br 0.257 0.136 0.441
Br 0.019 0.770 0.387
Br 0.554 0.788 0.693
Br 0.405 0.512 0.778
Br 0.164 0.175 0.722
Br 0.698 0.110 0.088
Br 0.428 0.696 0.100
Br 0.201 0.328 0.032
Br 0.800 0.408 0.366
Br 0.596 0.091 0.363
Br 0.306 0.634 0.340
Br 0.930 0.810 0.662
Br 0.595 0.318 0.684
Br 0.341 0.959 0.636
Br 0.944 0.977 0.980
Br 0.736 0.600 0.981
Br 0.512 0.238 0.934
Na has 6 Br at 2.81–3.22 Å; Li has 4 to 6 Br at 2.51–3.01 Å; Ga has 3 or 5 Br at 2.51–3.39 Å (uncounted ones from 3.39); Cu has 1 to 4 Br at 2.33–2.71 Å; Ga–Cu contacts of 2.31–2.38 Å; Cu–Cu contacts of 2.37 Å.
By those neighbours, the Na polyhedra share corners and edges with one another and form sheets; the Li polyhedra share corners and edges with one another and form sheets; the Ga polyhedra share corners with one another and form isolated groups; the Cu polyhedra share corners with one another and form isolated groups. All the bonds between cations and anions together form a three-dimensional network.

A calculation below may use another cell or other axes, or relax the structure again.

## Charges and bonding of Na8Li7Ga7Cu8Br30 in polymorph F1

Values are for ordering F1-1 (P1) alone. It stands for 72% of this polymorph's weight at 300 K, which includes any orderings that have no DFT of their own.

Bader's analysis divides space at the surfaces across which the electron density has no gradient, so that each nucleus has a basin. The basins were found in the density of all electrons, rebuilt from the projector-augmented waves, with the weights of Yu and Trinkle in critic2. The smooth valence density was then added up in them, since a grid can't resolve the cusps at the nuclei.

The cell has 60 atoms, and these vectors in Å, which fix the axes x, y and z and all fractional coordinates: a₁ = (10.7358, 0.0353, -0.0485); a₂ = (-4.7519, 11.6593, 0.0291); a₃ = (-1.5167, -6.0862, 11.7443). The density is that of r²SCAN+rVV10 in VASP at 600 eV, on a 2×2×2 mesh of k-points, and is tabulated on a grid of 180×216×240 points.

```
       N       E                     dE             d eps       ncg     rms          rms(c)
DAV:   1    -0.672279258426E+03   -0.67228E+03   -0.10521E+01  5024   0.113E+01    0.601E+00
DAV:   2    -0.672189983934E+03    0.89274E-01   -0.20858E+00  5584   0.128E+01    0.378E+00
DAV:   3    -0.672189888862E+03    0.95073E-04   -0.61100E-01  6848   0.561E+00    0.345E+00
DAV:   4    -0.672210659035E+03   -0.20770E-01   -0.27807E-01  8184   0.145E+00    0.477E+00
DAV:   5    -0.672209552966E+03    0.11061E-02   -0.36575E-02  8400   0.882E-01    0.617E+00
DAV:   6    -0.672232278666E+03   -0.22726E-01   -0.12570E-01  8040   0.154E+00    0.370E+00
DAV:   7    -0.672226540260E+03    0.57384E-02   -0.10725E-01  8192   0.175E+00    0.224E+00
DAV:   8    -0.672230486783E+03   -0.39465E-02   -0.24870E-02  6976   0.378E-01    0.300E+00
DAV:   9    -0.672227583388E+03    0.29034E-02   -0.10924E-02  7640   0.557E-01    0.283E+00
DAV:  10    -0.672223456247E+03    0.41271E-02   -0.12492E-02  7544   0.606E-01    0.793E-01
DAV:  11    -0.672223622001E+03   -0.16575E-03   -0.33700E-03  6832   0.193E-01    0.854E-01
DAV:  12    -0.672223782317E+03   -0.16032E-03   -0.60610E-04  7888   0.551E-02    0.113E+00
DAV:  13    -0.672223944496E+03   -0.16218E-03   -0.32676E-04  5888   0.107E-01    0.132E+00
DAV:  14    -0.672223542460E+03    0.40204E-03   -0.46206E-04  6368   0.972E-02    0.759E-01
DAV:  15    -0.672223621403E+03   -0.78943E-04   -0.25977E-04  5464   0.998E-02    0.854E-01
DAV:  16    -0.672223590800E+03    0.30603E-04   -0.85970E-05  4960   0.365E-02    0.792E-01
DAV:  17    -0.672223508597E+03    0.82203E-04   -0.16916E-05  3696   0.193E-02    0.681E-01
DAV:  18    -0.672223312366E+03    0.19623E-03   -0.31443E-05  3936   0.301E-02    0.440E-01
DAV:  19    -0.672223180767E+03    0.13160E-03   -0.71227E-05  4808   0.261E-02    0.224E-01
DAV:  20    -0.672223185348E+03   -0.45805E-05   -0.21592E-05  3464   0.168E-02
   1 F= -.67222319E+03 E0= -.67222319E+03  d E =-.206406E-39
```

This is critic2's table, with the atoms in order of atomic number. Volumes are in bohr³, each of 0.14818 Å³. The last column has the valence electrons in each basin, and the columns cp, ncp and mult, which label the sites, aren't used. Nor are Pop and Lap, the sums of the whole density and its Laplacian, which the cusps spoil.

```
* Integrated atomic properties
# Integrable properties 1 to 4
# Id   cp   ncp   Name  Z   mult     Volume            Pop             Lap          electrons
  1    1    1      Li   3   --   2.70229805E+01  2.08925948E+00  1.42555717E+00  2.08938538E+00
  2    2    2      Li   3   --   2.68009770E+01  2.10165155E+00  2.30556288E-01  2.10187705E+00
  3    3    3      Li   3   --   2.66883957E+01  2.09437394E+00 -2.33795016E-01  2.09434880E+00
  4    4    4      Li   3   --   2.76940917E+01  2.09082942E+00 -1.56302791E+00  2.09108641E+00
  5    5    5      Li   3   --   2.72215973E+01  2.08846913E+00 -4.51393371E-01  2.08758515E+00
  6    6    6      Li   3   --   2.76033114E+01  2.09573392E+00  1.00529477E-01  2.09587614E+00
  7    7    7      Li   3   --   2.57269872E+01  2.09846688E+00 -4.71894952E-01  2.09787092E+00
  8    8    8      Na   11  --   6.52475954E+01  1.00857752E+01 -7.59611029E-01  6.12588765E+00
  9    9    9      Na   11  --   6.13257477E+01  1.01183355E+01 -2.00838414E-01  6.14011946E+00
  10   10   10     Na   11  --   6.34918971E+01  1.01225005E+01 -7.88547052E-01  6.13540103E+00
  11   11   11     Na   11  --   6.49319614E+01  1.01216734E+01  4.59980804E-02  6.13071877E+00
  12   12   12     Na   11  --   6.38442772E+01  1.01456677E+01  7.38453806E-01  6.13255697E+00
  13   13   13     Na   11  --   6.80565192E+01  1.00995659E+01  1.05521774E-01  6.12326196E+00
  14   14   14     Na   11  --   6.63088482E+01  1.00883624E+01 -1.03245160E+00  6.12692257E+00
  15   15   15     Na   11  --   6.35467048E+01  1.01055815E+01  7.71830360E+00  6.13339090E+00
  16   16   16     Cu   29  --   1.11681119E+02  2.79061400E+01  5.08316403E+00  1.04857721E+01
  17   17   17     Cu   29  --   1.06268387E+02  2.84167882E+01 -3.45501441E+00  1.05083873E+01
  18   18   18     Cu   29  --   1.01835110E+02  2.77508387E+01 -9.23852145E-01  1.06227011E+01
  19   19   19     Cu   29  --   1.04404018E+02  2.96622810E+01  1.59985839E+00  1.06178127E+01
  20   20   20     Cu   29  --   1.06976881E+02  2.94505427E+01  1.89252434E+01  1.04965335E+01
  21   21   21     Cu   29  --   1.12281705E+02  2.86990403E+01 -1.40069613E-01  1.09315532E+01
  22   22   22     Cu   29  --   1.03265875E+02  2.82219994E+01 -3.09918904E+00  1.04696484E+01
  23   23   23     Cu   29  --   1.04384743E+02  2.77100733E+01  3.39253590E+00  1.04742161E+01
  24   24   24     Ga   31  --   1.31077414E+02  2.92978144E+01 -9.80711209E-01  1.23001617E+01
  25   25   25     Ga   31  --   1.72380237E+02  2.96602684E+01  6.75715631E-02  1.23242524E+01
  26   26   26     Ga   31  --   1.53835474E+02  2.93884069E+01 -1.75243979E+00  1.23511596E+01
  27   27   27     Ga   31  --   1.54218551E+02  3.01958222E+01  1.56373351E+00  1.23964587E+01
  28   28   28     Ga   31  --   1.27144518E+02  2.94183119E+01 -2.18673967E+00  1.22219644E+01
  29   29   29     Ga   31  --   1.61841611E+02  3.03039902E+01  5.49706758E+00  1.23556950E+01
  30   30   30     Ga   31  --   1.08344849E+02  2.94765009E+01  2.44404808E-01  1.22054722E+01
  31   31   31     Br   35  --   2.63382946E+02  3.51766775E+01 -6.70678625E+00  7.89099694E+00
  32   32   32     Br   35  --   2.64451750E+02  3.49474215E+01  4.60461702E+00  7.78632333E+00
  33   33   33     Br   35  --   2.49847507E+02  3.46623857E+01  3.43048545E+00  7.76486305E+00
  34   34   34     Br   35  --   2.34135344E+02  3.43435609E+01 -2.09590047E+00  7.66238988E+00
  35   35   35     Br   35  --   2.40936529E+02  3.89550570E+01 -1.82518191E+01  7.66224036E+00
  36   36   36     Br   35  --   2.48155044E+02  3.45208208E+01 -4.09837301E-01  7.69836479E+00
  37   37   37     Br   35  --   2.40569671E+02  3.45449285E+01  2.50008733E+00  7.64659269E+00
  38   38   38     Br   35  --   2.45729467E+02  3.61671338E+01  4.06108179E+00  7.69339200E+00
  39   39   39     Br   35  --   2.51431571E+02  3.54971319E+01 -8.68390004E-01  7.67519882E+00
  40   40   40     Br   35  --   2.70640684E+02  3.52596116E+01  5.05130710E-01  7.87546611E+00
  41   41   41     Br   35  --   2.64590127E+02  3.45399448E+01  3.45106422E+00  7.68523972E+00
  42   42   42     Br   35  --   2.49212592E+02  3.45436488E+01 -1.01832227E+00  7.79634807E+00
  43   43   43     Br   35  --   2.54844219E+02  3.50089581E+01 -2.08239960E-01  7.75862623E+00
  44   44   44     Br   35  --   2.50985209E+02  3.46234459E+01  1.56825791E+00  7.78065085E+00
  45   45   45     Br   35  --   2.33302648E+02  3.44069130E+01 -1.07364580E+00  7.62205545E+00
  46   46   46     Br   35  --   2.25864760E+02  3.46411037E+01  3.05272676E+00  7.58860494E+00
  47   47   47     Br   35  --   2.35525968E+02  3.53296293E+01  1.79603658E-01  7.61766355E+00
  48   48   48     Br   35  --   2.30596817E+02  3.44397778E+01 -3.32463536E+00  7.64760702E+00
  49   49   49     Br   35  --   2.50362311E+02  3.53197661E+01  1.57118300E+00  7.83586928E+00
  50   50   50     Br   35  --   2.51231154E+02  3.82498971E+01 -2.40771263E+01  7.79274642E+00
  51   51   51     Br   35  --   2.53825588E+02  3.66585207E+01  1.61906178E+00  7.83237212E+00
  52   52   52     Br   35  --   2.36074162E+02  4.45642019E+01  2.44131342E+00  7.73927883E+00
  53   53   53     Br   35  --   2.56653369E+02  3.48651054E+01 -1.49767369E+00  7.81571541E+00
  54   54   54     Br   35  --   2.38618697E+02  3.72816767E+01 -5.91976241E+00  7.71086795E+00
  55   55   55     Br   35  --   2.26356723E+02  3.50397484E+01  1.24406722E+00  7.52296908E+00
  56   56   56     Br   35  --   2.34926101E+02  3.51242912E+01  3.51913359E+00  7.64153252E+00
  57   57   57     Br   35  --   2.16321485E+02  3.43694181E+01  1.68231926E+00  7.62595225E+00
  58   58   58     Br   35  --   2.48602274E+02  3.72341936E+01 -3.55918252E+00  7.67769748E+00
  59   59   59     Br   35  --   2.45038284E+02  3.44994747E+01  6.14985013E+00  7.66523445E+00
  60   60   60     Br   35  --   2.53660885E+02  3.51733856E+01 -1.26758601E+00  7.81906425E+00
------------------------------------------------------------------------------------------------
  Sum                            9.93132627E+03  1.60109289E+03 -4.80795403E-11  4.66000002E+02
```

critic2 took 49.9 s, reading the grids included, with 16 threads (AMD EPYC).

The basins hold 466.000 of the cell's 466 valence electrons, and fill 1471.67 of its 1471.67 Å³. An atom's charge is the valence count that the calculation gives it, less the electrons N in its basin. Its radius is that of a sphere of the basin's volume.

| Site | Atoms | Fractional position | Valence | N | Charge (e) | Volume (Å³) | Radius (Å) |
| --- | --- | --- | --- | --- | --- | --- | --- |
| Na1 | 1 | 0.443 0.448 0.968 | 7 | 6.126 | +0.874 | 9.67 | 1.32 |
| Na2 | 1 | 0.354 0.408 0.257 | 7 | 6.140 | +0.860 | 9.09 | 1.29 |
| Na3 | 1 | 0.779 0.372 0.902 | 7 | 6.135 | +0.865 | 9.41 | 1.31 |
| Na4 | 1 | 0.541 0.010 0.842 | 7 | 6.131 | +0.869 | 9.62 | 1.32 |
| Na5 | 1 | 0.107 0.037 0.199 | 7 | 6.133 | +0.867 | 9.46 | 1.31 |
| Na6 | 1 | 0.251 0.396 0.535 | 7 | 6.123 | +0.877 | 10.09 | 1.34 |
| Na7 | 1 | 0.995 0.012 0.482 | 7 | 6.127 | +0.873 | 9.83 | 1.33 |
| Na8 | 1 | 0.431 0.947 0.132 | 7 | 6.133 | +0.867 | 9.42 | 1.31 |
| Li1 | 1 | 0.821 0.173 0.304 | 3 | 2.089 | +0.911 | 4.00 | 0.99 |
| Li2 | 1 | 0.647 0.753 0.244 | 3 | 2.102 | +0.898 | 3.97 | 0.98 |
| Li3 | 1 | 0.605 0.294 0.141 | 3 | 2.094 | +0.906 | 3.95 | 0.98 |
| Li4 | 1 | 0.174 0.541 0.081 | 3 | 2.091 | +0.909 | 4.10 | 0.99 |
| Li5 | 1 | 0.956 0.218 0.058 | 3 | 2.088 | +0.912 | 4.03 | 0.99 |
| Li6 | 1 | 0.493 0.247 0.392 | 3 | 2.096 | +0.904 | 4.09 | 0.99 |
| Li7 | 1 | 0.061 0.494 0.350 | 3 | 2.098 | +0.902 | 3.81 | 0.97 |
| Ga1 | 1 | 0.709 0.868 0.006 | 13 | 12.300 | +0.700 | 19.42 | 1.67 |
| Ga2 | 1 | 0.202 0.076 0.876 | 13 | 12.324 | +0.676 | 25.54 | 1.83 |
| Ga3 | 1 | 0.904 0.499 0.606 | 13 | 12.351 | +0.649 | 22.80 | 1.76 |
| Ga4 | 1 | 0.662 0.075 0.574 | 13 | 12.396 | +0.604 | 22.85 | 1.76 |
| Ga5 | 1 | 0.061 0.701 0.899 | 13 | 12.222 | +0.778 | 18.84 | 1.65 |
| Ga6 | 1 | 0.306 0.884 0.390 | 13 | 12.356 | +0.644 | 23.98 | 1.79 |
| Ga7 | 1 | 0.664 0.563 0.779 | 13 | 12.206 | +0.794 | 16.06 | 1.56 |
| Cu1 | 1 | 0.503 0.750 0.505 | 11 | 10.486 | +0.514 | 16.55 | 1.58 |
| Cu2 | 1 | 0.841 0.551 0.271 | 11 | 10.508 | +0.492 | 15.75 | 1.55 |
| Cu3 | 1 | 0.679 0.661 0.657 | 11 | 10.623 | +0.377 | 15.09 | 1.53 |
| Cu4 | 1 | 0.471 0.725 0.928 | 11 | 10.618 | +0.382 | 15.47 | 1.55 |
| Cu5 | 1 | 0.940 0.224 0.709 | 11 | 10.496 | +0.504 | 15.85 | 1.56 |
| Cu6 | 1 | 0.889 0.679 0.759 | 11 | 10.932 | +0.068 | 16.64 | 1.58 |
| Cu7 | 1 | 0.349 0.153 0.632 | 11 | 10.470 | +0.530 | 15.30 | 1.54 |
| Cu8 | 1 | 0.103 0.774 0.572 | 11 | 10.474 | +0.526 | 15.47 | 1.55 |
| Br1 | 1 | 0.079 0.283 0.290 | 7 | 7.891 | -0.891 | 39.03 | 2.10 |
| Br2 | 1 | 0.831 0.939 0.228 | 7 | 7.786 | -0.786 | 39.19 | 2.11 |
| Br3 | 1 | 0.610 0.530 0.210 | 7 | 7.765 | -0.765 | 37.02 | 2.07 |
| Br4 | 1 | 0.153 0.601 0.573 | 7 | 7.662 | -0.662 | 34.70 | 2.02 |
| Br5 | 1 | 0.961 0.260 0.550 | 7 | 7.662 | -0.662 | 35.70 | 2.04 |
| Br6 | 1 | 0.708 0.862 0.457 | 7 | 7.698 | -0.698 | 36.77 | 2.06 |
| Br7 | 1 | 0.320 0.819 0.890 | 7 | 7.647 | -0.647 | 35.65 | 2.04 |
| Br8 | 1 | 0.061 0.487 0.870 | 7 | 7.693 | -0.693 | 36.41 | 2.06 |
| Br9 | 1 | 0.829 0.148 0.826 | 7 | 7.675 | -0.675 | 37.26 | 2.07 |
| Br10 | 1 | 0.379 0.171 0.178 | 7 | 7.875 | -0.875 | 40.10 | 2.12 |
| Br11 | 1 | 0.136 0.798 0.115 | 7 | 7.685 | -0.685 | 39.21 | 2.11 |
| Br12 | 1 | 0.941 0.448 0.130 | 7 | 7.796 | -0.796 | 36.93 | 2.07 |
| Br13 | 1 | 0.512 0.473 0.478 | 7 | 7.759 | -0.759 | 37.76 | 2.08 |
| Br14 | 1 | 0.257 0.136 0.441 | 7 | 7.781 | -0.781 | 37.19 | 2.07 |
| Br15 | 1 | 0.019 0.770 0.387 | 7 | 7.622 | -0.622 | 34.57 | 2.02 |
| Br16 | 1 | 0.554 0.788 0.693 | 7 | 7.589 | -0.589 | 33.47 | 2.00 |
| Br17 | 1 | 0.405 0.512 0.778 | 7 | 7.618 | -0.618 | 34.90 | 2.03 |
| Br18 | 1 | 0.164 0.175 0.722 | 7 | 7.648 | -0.648 | 34.17 | 2.01 |
| Br19 | 1 | 0.698 0.110 0.088 | 7 | 7.836 | -0.836 | 37.10 | 2.07 |
| Br20 | 1 | 0.428 0.696 0.100 | 7 | 7.793 | -0.793 | 37.23 | 2.07 |
| Br21 | 1 | 0.201 0.328 0.032 | 7 | 7.832 | -0.832 | 37.61 | 2.08 |
| Br22 | 1 | 0.800 0.408 0.366 | 7 | 7.739 | -0.739 | 34.98 | 2.03 |
| Br23 | 1 | 0.596 0.091 0.363 | 7 | 7.816 | -0.816 | 38.03 | 2.09 |
| Br24 | 1 | 0.306 0.634 0.340 | 7 | 7.711 | -0.711 | 35.36 | 2.04 |
| Br25 | 1 | 0.930 0.810 0.662 | 7 | 7.523 | -0.523 | 33.54 | 2.00 |
| Br26 | 1 | 0.595 0.318 0.684 | 7 | 7.641 | -0.641 | 34.81 | 2.03 |
| Br27 | 1 | 0.341 0.959 0.636 | 7 | 7.626 | -0.626 | 32.06 | 1.97 |
| Br28 | 1 | 0.944 0.977 0.980 | 7 | 7.678 | -0.678 | 36.84 | 2.06 |
| Br29 | 1 | 0.736 0.600 0.981 | 7 | 7.665 | -0.665 | 36.31 | 2.05 |
| Br30 | 1 | 0.512 0.238 0.934 | 7 | 7.819 | -0.819 | 37.59 | 2.08 |

For an error bar the charges were found again in r²SCAN with lighter settings: 500 eV, a 1×1×1 mesh, a grid of 150×180×192 points and no rVV10.

```
* Integrated atomic properties
# Integrable properties 1 to 4
# Id   cp   ncp   Name  Z   mult     Volume            Pop             Lap          electrons
  1    1    1      Li   3   --   2.72575021E+01  2.09033357E+00 -7.08803542E+00  2.09000867E+00
  2    2    2      Li   3   --   2.70036476E+01  2.10256897E+00 -4.12553077E-01  2.10267374E+00
  3    3    3      Li   3   --   2.69222953E+01  2.09660716E+00  4.96458228E-01  2.09516053E+00
  4    4    4      Li   3   --   2.79145185E+01  2.09162728E+00  1.91845663E+00  2.09169081E+00
  5    5    5      Li   3   --   2.74613618E+01  2.08884254E+00  3.76658081E-01  2.08839228E+00
  6    6    6      Li   3   --   2.78750336E+01  2.09640536E+00 -4.46152146E-01  2.09673970E+00
  7    7    7      Li   3   --   2.58764719E+01  2.09964906E+00  2.53024954E-01  2.09842668E+00
  8    8    8      Na   11  --   6.54044706E+01  1.00320498E+01  4.75222331E-01  6.12501437E+00
  9    9    9      Na   11  --   6.14647855E+01  1.01116663E+01 -5.48113282E-02  6.13985429E+00
  10   10   10     Na   11  --   6.36558963E+01  1.05551006E+01  2.41954787E+00  6.13455860E+00
  11   11   11     Na   11  --   6.50283962E+01  1.00927512E+01  3.58526019E-01  6.12937040E+00
  12   12   12     Na   11  --   6.39890731E+01  1.00719514E+01  2.31269179E-01  6.13184967E+00
  13   13   13     Na   11  --   6.82000217E+01  1.00112338E+01 -2.67873201E-01  6.12235713E+00
  14   14   14     Na   11  --   6.64957397E+01  1.00527856E+01 -1.24452150E+00  6.12634673E+00
  15   15   15     Na   11  --   6.36703725E+01  1.00346310E+01 -2.61467684E+00  6.13279458E+00
  16   16   16     Cu   29  --   1.11527999E+02  2.76321167E+01 -1.14982186E+00  1.04854985E+01
  17   17   17     Cu   29  --   1.06341762E+02  4.12492047E+01  2.57128280E+01  1.05080271E+01
  18   18   18     Cu   29  --   1.01856689E+02  3.89681481E+01 -2.26090750E+01  1.06199586E+01
  19   19   19     Cu   29  --   1.04319192E+02  2.73878234E+01  2.46622133E+00  1.06156672E+01
  20   20   20     Cu   29  --   1.06982622E+02  2.98456051E+01  9.25355442E+00  1.04960482E+01
  21   21   21     Cu   29  --   1.12123198E+02  2.77021012E+01  1.83103655E-01  1.09266530E+01
  22   22   22     Cu   29  --   1.03206313E+02  2.73456307E+01  1.00973932E+00  1.04681138E+01
  23   23   23     Cu   29  --   1.04391170E+02  2.72625415E+01  1.15552176E+01  1.04724577E+01
  24   24   24     Ga   31  --   1.31225231E+02  2.99087963E+01  5.04754106E+00  1.22987876E+01
  25   25   25     Ga   31  --   1.72443716E+02  2.91899315E+01  8.50035713E-02  1.23242432E+01
  26   26   26     Ga   31  --   1.53695377E+02  2.90086738E+01  1.41266046E-01  1.23485116E+01
  27   27   27     Ga   31  --   1.54345283E+02  2.96143449E+01  3.51699753E+00  1.23977901E+01
  28   28   28     Ga   31  --   1.27121532E+02  2.92890566E+01 -4.47592435E+00  1.22218183E+01
  29   29   29     Ga   31  --   1.61903180E+02  4.47265597E+01  6.65918095E+00  1.23537832E+01
  30   30   30     Ga   31  --   1.08249729E+02  2.89723929E+01  1.65523209E+00  1.22044788E+01
  31   31   31     Br   35  --   2.63242440E+02  3.59994575E+01  5.99616762E+00  7.89122019E+00
  32   32   32     Br   35  --   2.64172455E+02  3.46518948E+01  7.47494718E+00  7.78595119E+00
  33   33   33     Br   35  --   2.49854528E+02  3.43748647E+01 -8.49350026E+00  7.76641299E+00
  34   34   34     Br   35  --   2.34122547E+02  3.79115481E+01 -1.12867221E+01  7.66341648E+00
  35   35   35     Br   35  --   2.40804111E+02  3.43586927E+01 -3.65950718E-01  7.66229625E+00
  36   36   36     Br   35  --   2.48064057E+02  3.58652907E+01 -1.98837876E+00  7.69823713E+00
  37   37   37     Br   35  --   2.40619157E+02  3.45974209E+01 -4.36087912E+00  7.65002779E+00
  38   38   38     Br   35  --   2.45746093E+02  3.44264278E+01  3.90716785E+00  7.69533552E+00
  39   39   39     Br   35  --   2.51246211E+02  3.42068586E+01 -6.25400377E+00  7.67437814E+00
  40   40   40     Br   35  --   2.70509423E+02  3.52773878E+01 -4.37702522E-02  7.87568810E+00
  41   41   41     Br   35  --   2.64479782E+02  3.42952368E+01  5.46473036E+00  7.68637049E+00
  42   42   42     Br   35  --   2.48978366E+02  3.51952479E+01 -7.28021977E+00  7.79666147E+00
  43   43   43     Br   35  --   2.54596527E+02  3.49588410E+01 -5.83885548E-01  7.75809220E+00
  44   44   44     Br   35  --   2.50842009E+02  3.45739503E+01 -1.51391710E+01  7.78216360E+00
  45   45   45     Br   35  --   2.33340135E+02  3.43996325E+01 -9.35385205E+00  7.62163461E+00
  46   46   46     Br   35  --   2.25876533E+02  3.62051981E+01  1.21010088E+01  7.59192206E+00
  47   47   47     Br   35  --   2.35480716E+02  3.41936754E+01  1.27606762E+00  7.61856973E+00
  48   48   48     Br   35  --   2.30649366E+02  3.43740629E+01 -6.70539323E+00  7.65019968E+00
  49   49   49     Br   35  --   2.50213286E+02  3.61580745E+01  2.37026130E+00  7.83567575E+00
  50   50   50     Br   35  --   2.51031951E+02  3.92932547E+01 -6.15377541E+00  7.79136660E+00
  51   51   51     Br   35  --   2.53713100E+02  4.39823676E+01 -1.13264857E+01  7.83284201E+00
  52   52   52     Br   35  --   2.35875069E+02  3.50136212E+01 -1.38937288E+01  7.73924614E+00
  53   53   53     Br   35  --   2.56381474E+02  3.43791623E+01  1.69621522E+00  7.81431554E+00
  54   54   54     Br   35  --   2.38556892E+02  3.50542261E+01  8.54264947E+00  7.71143084E+00
  55   55   55     Br   35  --   2.26391795E+02  3.41013367E+01 -1.11882044E-01  7.52364032E+00
  56   56   56     Br   35  --   2.35053649E+02  3.62786450E+01  8.93261677E-01  7.64370507E+00
  57   57   57     Br   35  --   2.16352938E+02  3.43946978E+01  1.58630332E+01  7.62591436E+00
  58   58   58     Br   35  --   2.48621976E+02  3.43549035E+01 -6.25735246E-01  7.67955861E+00
  59   59   59     Br   35  --   2.45051786E+02  3.42031663E+01 -3.84548286E-01  7.66680500E+00
  60   60   60     Br   35  --   2.53505317E+02  3.52516152E+01  5.31476755E+00  7.81984958E+00
------------------------------------------------------------------------------------------------
  Sum                            9.93132627E+03  1.62606189E+03  1.60946811E-11  4.66000003E+02
```

critic2 took 23.8 s, reading the grids included, with 16 threads (AMD EPYC).

Then they were found with those settings in the hybrid HSE06.

```
       N       E                     dE             d eps       ncg     rms          rms(c)
DAV:   1    -0.223817899522E+03   -0.22382E+03   -0.65014E+00   912   0.224E+01    0.411E+00
DAV:   2    -0.224004878967E+03   -0.18698E+00   -0.27507E+00   608   0.915E+00    0.494E+00
DAV:   3    -0.223979429752E+03    0.25449E-01   -0.28975E-01   864   0.357E+00    0.520E+00
DAV:   4    -0.223980185363E+03   -0.75561E-03   -0.10656E-01   688   0.111E+00    0.433E+00
DAV:   5    -0.223977706251E+03    0.24791E-02   -0.16510E-02   576   0.839E-01    0.341E+00
DAV:   6    -0.223977146262E+03    0.55999E-03   -0.67071E-03   544   0.332E-01    0.273E+00
DAV:   7    -0.223977056655E+03    0.89608E-04   -0.16473E-03   368   0.162E-01    0.219E+00
DAV:   8    -0.223977098873E+03   -0.42219E-04   -0.11337E-03   320   0.121E-01    0.171E+00
DAV:   9    -0.223977209219E+03   -0.11035E-03   -0.81662E-04   304   0.112E-01    0.133E+00
DAV:  10    -0.223977313974E+03   -0.10476E-03   -0.70743E-04   304   0.117E-01    0.103E+00
DAV:  11    -0.223977418714E+03   -0.10474E-03   -0.66664E-04   304   0.900E-02    0.819E-01
DAV:  12    -0.223977508137E+03   -0.89423E-04   -0.51320E-04   304   0.921E-02    0.647E-01
DAV:  13    -0.223977584150E+03   -0.76013E-04   -0.46359E-04   304   0.742E-02    0.528E-01
DAV:  14    -0.223977646135E+03   -0.61985E-04   -0.36745E-04   304   0.713E-02
   1 F= -.22397765E+03 E0= -.22397765E+03  d E =-.169720E-25
```

```
* Integrated atomic properties
# Integrable properties 1 to 4
# Id   cp   ncp   Name  Z   mult     Volume            Pop             Lap          electrons
  1    1    1      Li   3   --   2.76876252E+01  2.09762216E+00 -7.80679168E+00  2.09710591E+00
  2    2    2      Li   3   --   2.73390367E+01  2.10839727E+00 -4.87975127E-01  2.10835069E+00
  3    3    3      Li   3   --   2.73394716E+01  2.10290446E+00  5.08154260E-01  2.10130592E+00
  4    4    4      Li   3   --   2.83537313E+01  2.09868649E+00  4.18316249E-01  2.09852700E+00
  5    5    5      Li   3   --   2.79104961E+01  2.09613468E+00  1.28741770E-01  2.09545186E+00
  6    6    6      Li   3   --   2.82841782E+01  2.10318895E+00 -4.96396651E-01  2.10336515E+00
  7    7    7      Li   3   --   2.62503278E+01  2.10605604E+00 -3.36008801E-02  2.10463374E+00
  8    8    8      Na   11  --   6.57071248E+01  1.00357047E+01  5.82200306E-01  6.12850072E+00
  9    9    9      Na   11  --   6.17271835E+01  1.01160046E+01 -1.80729182E-01  6.14385715E+00
  10   10   10     Na   11  --   6.39199919E+01  1.05593597E+01  2.21098291E+00  6.13865484E+00
  11   11   11     Na   11  --   6.52653286E+01  1.00970291E+01  4.12648823E-01  6.13338402E+00
  12   12   12     Na   11  --   6.42536633E+01  1.00759244E+01  1.65723598E-01  6.13568548E+00
  13   13   13     Na   11  --   6.85508287E+01  1.00146782E+01 -6.27159622E-01  6.12567039E+00
  14   14   14     Na   11  --   6.68381808E+01  1.00562776E+01 -1.33596010E+00  6.12970527E+00
  15   15   15     Na   11  --   6.39400806E+01  1.00386682E+01 -1.46909895E+00  6.13674867E+00
  16   16   16     Cu   29  --   1.10062479E+02  2.76452304E+01 -2.38270897E+00  1.04986127E+01
  17   17   17     Cu   29  --   1.05154340E+02  4.12663071E+01  2.34113986E+01  1.05252556E+01
  18   18   18     Cu   29  --   1.01026656E+02  3.89840397E+01 -2.24680401E+01  1.06363352E+01
  19   19   19     Cu   29  --   1.03687814E+02  2.74094468E+01  5.73666193E+00  1.06375268E+01
  20   20   20     Cu   29  --   1.05916962E+02  2.98660358E+01  7.47821898E+00  1.05168724E+01
  21   21   21     Cu   29  --   1.11673695E+02  2.77186968E+01  1.67578870E-01  1.09436406E+01
  22   22   22     Cu   29  --   1.02116556E+02  2.73632191E+01  4.51559720E-01  1.04858766E+01
  23   23   23     Cu   29  --   1.03252215E+02  2.72806648E+01  1.06320049E+01  1.04906435E+01
  24   24   24     Ga   31  --   1.29952652E+02  2.98642076E+01  4.52006553E+00  1.22548829E+01
  25   25   25     Ga   31  --   1.71158603E+02  2.91532334E+01 -1.62404044E-01  1.22885265E+01
  26   26   26     Ga   31  --   1.51939403E+02  2.89545855E+01  6.43897480E-03  1.22954511E+01
  27   27   27     Ga   31  --   1.52516648E+02  2.95559299E+01  3.21543158E+00  1.23404463E+01
  28   28   28     Ga   31  --   1.26266086E+02  2.92569602E+01 -4.63453430E+00  1.21904477E+01
  29   29   29     Ga   31  --   1.60539827E+02  4.46848441E+01  8.41206304E+00  1.23132012E+01
  30   30   30     Ga   31  --   1.07426290E+02  2.89333023E+01  1.66305764E+00  1.21659039E+01
  31   31   31     Br   35  --   2.62839428E+02  3.59944167E+01  5.55136951E+00  7.88533797E+00
  32   32   32     Br   35  --   2.64179735E+02  3.46553114E+01  7.77609084E+00  7.78942756E+00
  33   33   33     Br   35  --   2.49943726E+02  3.43697002E+01 -5.23517035E+00  7.76067219E+00
  34   34   34     Br   35  --   2.34630779E+02  3.79145894E+01 -9.95953064E+00  7.66642789E+00
  35   35   35     Br   35  --   2.41471839E+02  3.43661365E+01  7.62729224E-01  7.66988958E+00
  36   36   36     Br   35  --   2.48659793E+02  3.58681521E+01 -1.78796970E+00  7.70126387E+00
  37   37   37     Br   35  --   2.41304702E+02  3.46034258E+01 -4.25693054E+00  7.65620223E+00
  38   38   38     Br   35  --   2.46328667E+02  3.44335758E+01  4.45455838E+00  7.70255563E+00
  39   39   39     Br   35  --   2.51717174E+02  3.42109132E+01 -6.02973071E+00  7.67815369E+00
  40   40   40     Br   35  --   2.70208407E+02  3.52738297E+01  1.61440928E-02  7.87191055E+00
  41   41   41     Br   35  --   2.64964987E+02  3.43057960E+01  4.86749614E+00  7.69725704E+00
  42   42   42     Br   35  --   2.48854274E+02  3.51891697E+01 -5.90677218E+00  7.78970103E+00
  43   43   43     Br   35  --   2.54992848E+02  3.49567674E+01  6.27487658E-01  7.75573561E+00
  44   44   44     Br   35  --   2.50909047E+02  3.45721166E+01 -9.84171075E+00  7.78017519E+00
  45   45   45     Br   35  --   2.34031588E+02  3.44005153E+01 -9.85156540E+00  7.62227547E+00
  46   46   46     Br   35  --   2.26533467E+02  3.62056109E+01  1.03938163E+01  7.59189632E+00
  47   47   47     Br   35  --   2.35960187E+02  3.41968305E+01  1.36330568E+00  7.62196028E+00
  48   48   48     Br   35  --   2.31482285E+02  3.43801831E+01 -6.53284284E+00  7.65618792E+00
  49   49   49     Br   35  --   2.50142672E+02  3.61593238E+01  2.00253156E+00  7.83660462E+00
  50   50   50     Br   35  --   2.50952403E+02  3.92897577E+01 -8.85724111E+00  7.78761144E+00
  51   51   51     Br   35  --   2.53634411E+02  4.39837526E+01 -9.27866574E+00  7.83357439E+00
  52   52   52     Br   35  --   2.36354783E+02  3.50164373E+01 -1.34759340E+01  7.74174046E+00
  53   53   53     Br   35  --   2.56572530E+02  3.43856987E+01  1.47037640E+00  7.82118934E+00
  54   54   54     Br   35  --   2.39047896E+02  3.50568766E+01  2.26038633E+00  7.71355629E+00
  55   55   55     Br   35  --   2.27503538E+02  3.41031144E+01 -1.08714124E-01  7.52547660E+00
  56   56   56     Br   35  --   2.35903916E+02  3.62884883E+01  1.68673797E+00  7.65392226E+00
  57   57   57     Br   35  --   2.17509898E+02  3.44011667E+01  1.55629215E+01  7.63238143E+00
  58   58   58     Br   35  --   2.49315387E+02  3.43675574E+01 -6.02239082E-01  7.69238976E+00
  59   59   59     Br   35  --   2.45657948E+02  3.42131923E+01 -1.69043222E-01  7.67718865E+00
  60   60   60     Br   35  --   2.53660483E+02  3.52546066E+01  5.06226073E+00  7.82276729E+00
------------------------------------------------------------------------------------------------
  Sum                            9.93132627E+03  1.62606035E+03  1.07549525E-11  4.66000003E+02
```

The error bar is the root of the sum of the squares of the two changes in each element's mean. It covers the settings and the choice between these two functionals, and not the choice of how to divide space.

| Element | First run (e) | Lighter settings (e) | HSE06 (e) | ± |
| --- | --- | --- | --- | --- |
| Na | +0.869 | +0.870 | +0.866 | 0.004 |
| Li | +0.906 | +0.905 | +0.899 | 0.007 |
| Ga | +0.692 | +0.693 | +0.736 | 0.043 |
| Cu | +0.424 | +0.426 | +0.408 | 0.018 |
| Br | -0.718 | -0.718 | -0.721 | 0.003 |

Hirshfeld's rule divides space otherwise. It shares the density at each point among the atoms in proportion to their free, neutral densities, and usually gives smaller charges. Here it was applied to the smooth valence density of the first run.

```
* Integrated atomic properties
# Integrable properties 1 to 4
# Id   cp   ncp   Name  Z   mult     Volume            Pop             Lap          electrons
  1    1    1      Li   3   --   1.05505343E+02  2.91133013E+00  1.72769831E+00  2.88472328E+00
  2    2    2      Li   3   --   1.21084142E+02  2.90979208E+00  1.67963237E+00  2.88065415E+00
  3    3    3      Li   3   --   1.04431720E+02  2.91242462E+00  1.73527604E+00  2.88360646E+00
  4    4    4      Li   3   --   1.13888552E+02  2.90648697E+00  1.72552239E+00  2.87993809E+00
  5    5    5      Li   3   --   1.06912187E+02  2.91172169E+00  1.73251403E+00  2.88465451E+00
  6    6    6      Li   3   --   1.14033783E+02  2.90954306E+00  1.67667979E+00  2.88201824E+00
  7    7    7      Li   3   --   9.77145373E+01  2.93372111E+00  1.77951538E+00  2.90269746E+00
  8    8    8      Na   11  --   1.41753647E+02  1.07997006E+01  1.39663402E+00  6.82528233E+00
  9    9    9      Na   11  --   1.37344410E+02  1.08237705E+01  1.27440681E+00  6.83148307E+00
  10   10   10     Na   11  --   1.42417801E+02  1.08407902E+01  1.36087313E+00  6.83890879E+00
  11   11   11     Na   11  --   1.48036629E+02  1.08350873E+01  1.37481831E+00  6.82942567E+00
  12   12   12     Na   11  --   1.49815180E+02  1.08519593E+01  1.32282771E+00  6.82478649E+00
  13   13   13     Na   11  --   1.56435501E+02  1.08021710E+01  1.40964427E+00  6.81240124E+00
  14   14   14     Na   11  --   1.51738520E+02  1.08005738E+01  1.42003429E+00  6.82442490E+00
  15   15   15     Na   11  --   1.41008293E+02  1.08153084E+01  1.30879149E+00  6.82896381E+00
  16   16   16     Cu   29  --   1.37833433E+02  2.82734170E+01 -3.94526309E-02  1.08478737E+01
  17   17   17     Cu   29  --   1.32465087E+02  2.87612004E+01 -1.84038797E-01  1.08504877E+01
  18   18   18     Cu   29  --   1.23793381E+02  2.80260319E+01 -1.17213453E-01  1.08955505E+01
  19   19   19     Cu   29  --   1.23762460E+02  2.99389037E+01 -2.30642404E-01  1.08930157E+01
  20   20   20     Cu   29  --   1.32278293E+02  2.97894788E+01 -4.51867581E-02  1.08314713E+01
  21   21   21     Cu   29  --   1.18264830E+02  2.87392306E+01 -5.26341304E-01  1.09750575E+01
  22   22   22     Cu   29  --   1.28464371E+02  2.86167838E+01  1.73052760E-02  1.08595478E+01
  23   23   23     Cu   29  --   1.30574384E+02  2.81111470E+01  1.28661873E-02  1.08701104E+01
  24   24   24     Ga   31  --   1.69598230E+02  2.98240073E+01  1.13128471E+00  1.28144040E+01
  25   25   25     Ga   31  --   2.15906583E+02  3.01073805E+01  9.96807698E-01  1.27638113E+01
  26   26   26     Ga   31  --   1.90851905E+02  2.98537573E+01  1.05872212E+00  1.28072467E+01
  27   27   27     Ga   31  --   1.92684341E+02  3.06283763E+01  1.00391947E+00  1.28203349E+01
  28   28   28     Ga   31  --   1.73628483E+02  3.00398197E+01  1.20145789E+00  1.28298064E+01
  29   29   29     Ga   31  --   1.99842939E+02  3.07425989E+01  9.61734169E-01  1.27863679E+01
  30   30   30     Ga   31  --   1.49297219E+02  3.01377968E+01  1.32704293E+00  1.28507932E+01
  31   31   31     Br   35  --   1.90206416E+02  3.44384394E+01 -1.42232969E+00  7.17333043E+00
  32   32   32     Br   35  --   1.95110245E+02  3.42916668E+01 -1.25939895E+00  7.14766787E+00
  33   33   33     Br   35  --   1.88595264E+02  3.40372805E+01 -9.95915062E-01  7.15692712E+00
  34   34   34     Br   35  --   1.87681965E+02  3.38020334E+01 -8.27890314E-01  7.13334763E+00
  35   35   35     Br   35  --   1.86646394E+02  3.84100997E+01 -9.20754829E-01  7.12824103E+00
  36   36   36     Br   35  --   1.93343720E+02  3.39711422E+01 -8.52122306E-01  7.16225882E+00
  37   37   37     Br   35  --   1.91341650E+02  3.40199084E+01 -8.06519183E-01  7.13198911E+00
  38   38   38     Br   35  --   1.92334510E+02  3.56041385E+01 -1.01916383E+00  7.14301474E+00
  39   39   39     Br   35  --   1.96430058E+02  3.49618409E+01 -8.28092381E-01  7.15149697E+00
  40   40   40     Br   35  --   1.96137392E+02  3.45572313E+01 -1.31713877E+00  7.19240890E+00
  41   41   41     Br   35  --   2.03483271E+02  3.39819812E+01 -1.03131061E+00  7.13830870E+00
  42   42   42     Br   35  --   1.85312761E+02  3.38700226E+01 -1.15685348E+00  7.14114179E+00
  43   43   43     Br   35  --   1.92615250E+02  3.44235524E+01 -9.42244129E-01  7.18719084E+00
  44   44   44     Br   35  --   1.86829943E+02  3.39938351E+01 -1.07382792E+00  7.16500671E+00
  45   45   45     Br   35  --   1.85126628E+02  3.38986287E+01 -6.66683408E-01  7.12289370E+00
  46   46   46     Br   35  --   1.86810000E+02  3.42053469E+01 -4.04361204E-01  7.16100030E+00
  47   47   47     Br   35  --   1.89506039E+02  3.48135270E+01 -7.72788748E-01  7.11195703E+00
  48   48   48     Br   35  --   1.84574258E+02  3.39441076E+01 -7.44413430E-01  7.16028929E+00
  49   49   49     Br   35  --   1.84064510E+02  3.46065107E+01 -1.41864587E+00  7.14175694E+00
  50   50   50     Br   35  --   1.87230078E+02  3.76031547E+01 -1.15220879E+00  7.16430673E+00
  51   51   51     Br   35  --   1.90676815E+02  3.60058690E+01 -1.25739039E+00  7.19720751E+00
  52   52   52     Br   35  --   1.79994900E+02  4.39227839E+01 -1.25631577E+00  7.11425004E+00
  53   53   53     Br   35  --   1.91928493E+02  3.42281666E+01 -1.23094491E+00  7.19656842E+00
  54   54   54     Br   35  --   1.82481387E+02  3.66856563E+01 -9.92266091E-01  7.12911183E+00
  55   55   55     Br   35  --   1.90159510E+02  3.46251291E+01 -3.77350537E-01  7.11539972E+00
  56   56   56     Br   35  --   1.84288895E+02  3.45868774E+01 -8.91467131E-01  7.11416550E+00
  57   57   57     Br   35  --   1.75989347E+02  3.38765317E+01 -6.56815628E-01  7.14148902E+00
  58   58   58     Br   35  --   1.95348166E+02  3.66755045E+01 -1.05570639E+00  7.13146149E+00
  59   59   59     Br   35  --   1.94828668E+02  3.39523271E+01 -9.91253093E-01  7.12925809E+00
  60   60   60     Br   35  --   1.90883550E+02  3.45452906E+01 -1.17096061E+00  7.20670764E+00
------------------------------------------------------------------------------------------------
  Sum                            9.93132627E+03  1.60109289E+03 -7.09300840E-10  4.66000002E+02
```

critic2 took 90.9 s, reading the grids included, with 16 threads (AMD EPYC).

| Element | Valence | Mean N | Hirshfeld charge (e) | Bader charge (e) |
| --- | --- | --- | --- | --- |
| Na | 7 | 6.827 | +0.173 | +0.869 |
| Li | 3 | 2.885 | +0.115 | +0.906 |
| Ga | 13 | 12.810 | +0.190 | +0.692 |
| Cu | 11 | 10.878 | +0.122 | +0.424 |
| Br | 7 | 7.150 | -0.150 | -0.718 |

The nominal charges are oxidation states that were assumed with the composition, and not calculated, so they need not be this structure's. Against them the mean Bader charges are Na +0.87 for +1 (87%), Li +0.91 for +1 (91%), Ga +0.69 for +1 (69%), Cu +0.42 for +1 (42%) and Br -0.72 for -1 (72%).

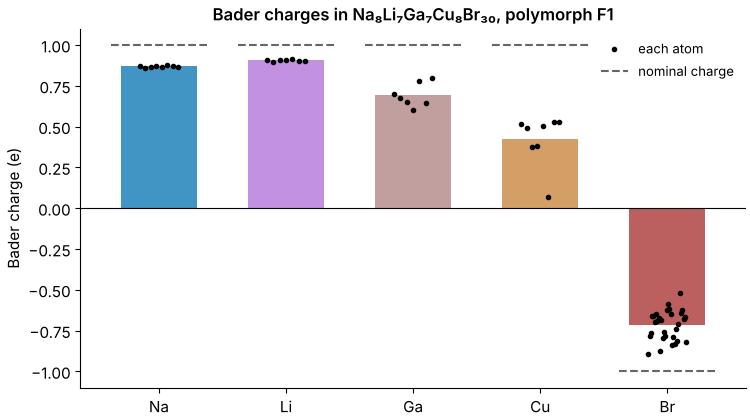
The Bader charge of each atom (dots) and each element's mean (bars), with the assumed nominal charges (dashed).

Neighbours are pairs with no third atom in the sphere that they span, and within 1.2 times either atom's nearest distance, with each distance scaled by the two covalent radii. A contact with under a fifth of the density of the densest one between the same elements is left out, as is one whose line dips twice. Along each pair's straight line the density of all electrons was interpolated, and its least value found. That lies close to the bond critical point of an unbent bond. It is low where closed shells touch, and higher where electrons are shared. Its place divides the distance into two radii.

| Pair | Distance (Å) | In the cell | Least density (e/Å³) | First radius (Å) | Second radius (Å) |
| --- | --- | --- | --- | --- | --- |
| Cu1–Br16 | 2.326 | 1 | 0.502 | 1.05 | 1.28 |
| Cu5–Br9 | 2.344 | 1 | 0.481 | 1.05 | 1.29 |
| Cu5–Br5 | 2.354 | 1 | 0.472 | 1.06 | 1.29 |
| Cu1–Br24 | 2.360 | 1 | 0.464 | 1.06 | 1.30 |
| Cu2–Br3 | 2.391 | 1 | 0.434 | 1.08 | 1.32 |
| Cu3–Br16 | 2.400 | 1 | 0.428 | 1.08 | 1.32 |
| Cu6–Br25 | 2.400 | 1 | 0.437 | 1.08 | 1.32 |
| Cu2–Br15 | 2.407 | 1 | 0.418 | 1.08 | 1.32 |
| Cu8–Br25 | 2.425 | 1 | 0.409 | 1.09 | 1.33 |
| Cu8–Br4 | 2.425 | 1 | 0.404 | 1.09 | 1.33 |
| Cu4–Br17 | 2.429 | 1 | 0.404 | 1.07 | 1.36 |
| Cu1–Br6 | 2.431 | 1 | 0.400 | 1.09 | 1.34 |
| Cu4–Br7 | 2.441 | 1 | 0.395 | 1.10 | 1.34 |
| Cu7–Br27 | 2.441 | 1 | 0.397 | 1.10 | 1.34 |
| Cu2–Br12 | 2.453 | 1 | 0.384 | 1.10 | 1.35 |
| Cu3–Br13 | 2.456 | 1 | 0.380 | 1.11 | 1.35 |
| Cu7–Br26 | 2.469 | 1 | 0.371 | 1.11 | 1.36 |
| Cu7–Br18 | 2.490 | 1 | 0.357 | 1.10 | 1.39 |
| Cu8–Br27 | 2.492 | 1 | 0.356 | 1.12 | 1.37 |
| Cu8–Br15 | 2.502 | 1 | 0.352 | 1.10 | 1.40 |
| Cu2–Br22 | 2.509 | 1 | 0.345 | 1.13 | 1.38 |
| Cu7–Br14 | 2.514 | 1 | 0.340 | 1.13 | 1.38 |
| Cu4–Br20 | 2.523 | 1 | 0.337 | 1.11 | 1.41 |
| Cu3–Br25 | 2.612 | 1 | 0.287 | 1.15 | 1.46 |
| Cu5–Br18 | 2.709 | 1 | 0.232 | 1.19 | 1.52 |
| Cu5–Br8 | 2.822 | 1 | 0.184 | 1.27 | 1.55 |
| Ga5–Cu6 | 2.313 | 1 | 0.464 | 1.18 | 1.13 |
| Ga1–Cu4 | 2.318 | 1 | 0.448 | 1.18 | 1.14 |
| Ga7–Cu3 | 2.378 | 1 | 0.409 | 1.21 | 1.17 |
| Ga7–Cu6 | 2.421 | 1 | 0.383 | 1.23 | 1.19 |
| Ga3–Cu6 | 2.479 | 1 | 0.327 | 1.26 | 1.21 |
| Ga4–Cu5 | 2.758 | 1 | 0.203 | 1.38 | 1.38 |
| Cu3–Cu6 | 2.373 | 1 | 0.362 | 1.19 | 1.19 |
| Ga1–Br28 | 2.509 | 1 | 0.398 | 1.10 | 1.41 |
| Ga7–Br29 | 2.509 | 1 | 0.395 | 1.08 | 1.43 |
| Ga5–Br11 | 2.542 | 1 | 0.371 | 1.12 | 1.42 |
| Ga5–Br8 | 2.580 | 1 | 0.341 | 1.14 | 1.44 |
| Ga7–Br26 | 2.604 | 1 | 0.327 | 1.12 | 1.48 |
| Ga7–Br17 | 2.613 | 1 | 0.324 | 1.12 | 1.49 |
| Ga5–Br7 | 2.662 | 1 | 0.291 | 1.17 | 1.49 |
| Ga3–Br4 | 2.672 | 1 | 0.296 | 1.18 | 1.50 |
| Ga1–Br2 | 2.734 | 1 | 0.257 | 1.20 | 1.53 |
| Ga4–Br6 | 2.809 | 1 | 0.228 | 1.26 | 1.54 |
| Ga2–Br18 | 2.822 | 1 | 0.225 | 1.27 | 1.55 |
| Ga3–Br22 | 2.853 | 1 | 0.211 | 1.28 | 1.57 |
| Ga6–Br15 | 2.858 | 1 | 0.210 | 1.29 | 1.57 |
| Ga1–Br19 | 2.885 | 1 | 0.190 | 1.30 | 1.59 |
| Ga4–Br23 | 2.912 | 1 | 0.190 | 1.31 | 1.60 |
| Ga6–Br24 | 2.953 | 1 | 0.175 | 1.36 | 1.59 |
| Ga6–Br27 | 2.976 | 1 | 0.169 | 1.34 | 1.64 |
| Ga2–Br30 | 2.991 | 1 | 0.164 | 1.38 | 1.62 |
| Ga2–Br21 | 3.067 | 1 | 0.140 | 1.41 | 1.66 |
| Ga6–Br14 | 3.251 | 1 | 0.105 | 1.53 | 1.72 |
| Ga2–Br28 | 3.285 | 1 | 0.095 | 1.58 | 1.71 |
| Ga2–Br25 | 3.367 | 1 | 0.084 | 1.58 | 1.78 |
| Ga6–Br23 | 3.390 | 1 | 0.087 | 1.63 | 1.76 |
| Li2–Br6 | 2.511 | 1 | 0.113 | 0.80 | 1.71 |
| Li2–Br20 | 2.517 | 1 | 0.111 | 0.81 | 1.71 |
| Li6–Br23 | 2.532 | 1 | 0.109 | 0.81 | 1.72 |
| Li2–Br3 | 2.534 | 1 | 0.105 | 0.84 | 1.70 |
| Li3–Br30 | 2.541 | 1 | 0.107 | 0.81 | 1.73 |
| Li2–Br2 | 2.544 | 1 | 0.103 | 0.81 | 1.73 |
| Li6–Br13 | 2.544 | 1 | 0.105 | 0.81 | 1.73 |
| Li7–Br1 | 2.564 | 1 | 0.099 | 0.82 | 1.74 |
| Li3–Br10 | 2.568 | 1 | 0.097 | 0.82 | 1.75 |
| Li1–Br23 | 2.593 | 1 | 0.094 | 0.83 | 1.76 |
| Li4–Br20 | 2.598 | 1 | 0.091 | 0.83 | 1.77 |
| Li6–Br10 | 2.598 | 1 | 0.094 | 0.83 | 1.77 |
| Li7–Br24 | 2.609 | 1 | 0.090 | 0.83 | 1.77 |
| Li5–Br21 | 2.611 | 1 | 0.088 | 0.84 | 1.78 |
| Li4–Br12 | 2.620 | 1 | 0.086 | 0.84 | 1.78 |
| Li7–Br4 | 2.623 | 1 | 0.088 | 0.84 | 1.78 |
| Li4–Br8 | 2.635 | 1 | 0.084 | 0.84 | 1.79 |
| Li4–Br21 | 2.639 | 1 | 0.084 | 0.84 | 1.79 |
| Li1–Br1 | 2.659 | 1 | 0.080 | 0.85 | 1.81 |
| Li7–Br22 | 2.671 | 1 | 0.080 | 0.85 | 1.82 |
| Li6–Br14 | 2.688 | 1 | 0.073 | 0.86 | 1.83 |
| Li1–Br19 | 2.697 | 1 | 0.071 | 0.86 | 1.83 |
| Li3–Br3 | 2.728 | 1 | 0.068 | 0.87 | 1.86 |
| Li3–Br19 | 2.735 | 1 | 0.065 | 0.88 | 1.86 |
| Li5–Br19 | 2.741 | 1 | 0.065 | 0.88 | 1.86 |
| Li5–Br12 | 2.757 | 1 | 0.063 | 0.88 | 1.87 |
| Li5–Br28 | 2.767 | 1 | 0.063 | 0.89 | 1.88 |
| Li1–Br2 | 2.773 | 1 | 0.062 | 0.89 | 1.89 |
| Li7–Br12 | 2.792 | 1 | 0.061 | 0.89 | 1.90 |
| Li1–Br22 | 2.859 | 1 | 0.051 | 0.91 | 1.94 |
| Li5–Br9 | 2.859 | 1 | 0.050 | 0.91 | 1.94 |
| Li5–Br1 | 2.873 | 1 | 0.049 | 0.92 | 1.95 |
| Li3–Br22 | 2.903 | 1 | 0.048 | 0.93 | 1.97 |
| Li1–Br5 | 3.005 | 1 | 0.035 | 0.96 | 2.04 |
| Na4–Br16 | 2.814 | 1 | 0.097 | 1.13 | 1.69 |
| Na8–Br23 | 2.825 | 1 | 0.098 | 1.13 | 1.70 |
| Na2–Br21 | 2.828 | 1 | 0.099 | 1.13 | 1.70 |
| Na4–Br30 | 2.830 | 1 | 0.097 | 1.13 | 1.70 |
| Na7–Br6 | 2.848 | 1 | 0.089 | 1.14 | 1.71 |
| Na8–Br7 | 2.848 | 1 | 0.095 | 1.14 | 1.71 |
| Na2–Br13 | 2.850 | 1 | 0.091 | 1.14 | 1.71 |
| Na5–Br28 | 2.875 | 1 | 0.088 | 1.12 | 1.75 |
| Na2–Br3 | 2.878 | 1 | 0.085 | 1.15 | 1.73 |
| Na5–Br10 | 2.884 | 1 | 0.084 | 1.15 | 1.73 |
| Na1–Br21 | 2.886 | 1 | 0.084 | 1.15 | 1.73 |
| Na1–Br30 | 2.887 | 1 | 0.084 | 1.15 | 1.73 |
| Na3–Br29 | 2.889 | 1 | 0.085 | 1.13 | 1.76 |
| Na3–Br9 | 2.892 | 1 | 0.087 | 1.13 | 1.76 |
| Na7–Br14 | 2.892 | 1 | 0.083 | 1.16 | 1.74 |
| Na5–Br2 | 2.893 | 1 | 0.083 | 1.16 | 1.74 |
| Na2–Br10 | 2.899 | 1 | 0.082 | 1.16 | 1.74 |
| Na6–Br13 | 2.907 | 1 | 0.085 | 1.13 | 1.77 |
| Na2–Br24 | 2.908 | 1 | 0.079 | 1.16 | 1.74 |
| Na3–Br30 | 2.914 | 1 | 0.080 | 1.14 | 1.78 |
| Na3–Br12 | 2.915 | 1 | 0.078 | 1.17 | 1.75 |
| Na8–Br10 | 2.922 | 1 | 0.078 | 1.14 | 1.78 |
| Na7–Br18 | 2.935 | 1 | 0.078 | 1.14 | 1.79 |
| Na5–Br11 | 2.937 | 1 | 0.076 | 1.15 | 1.79 |
| Na8–Br11 | 2.941 | 1 | 0.077 | 1.15 | 1.79 |
| Na6–Br17 | 2.944 | 1 | 0.073 | 1.15 | 1.80 |
| Na7–Br15 | 2.947 | 1 | 0.074 | 1.15 | 1.80 |
| Na5–Br14 | 2.951 | 1 | 0.071 | 1.18 | 1.77 |
| Na1–Br17 | 2.955 | 1 | 0.073 | 1.15 | 1.80 |
| Na1–Br29 | 2.956 | 1 | 0.074 | 1.15 | 1.80 |
| Na2–Br1 | 2.960 | 1 | 0.071 | 1.15 | 1.81 |
| Na4–Br27 | 2.962 | 1 | 0.071 | 1.16 | 1.81 |
| Na3–Br26 | 2.984 | 1 | 0.069 | 1.16 | 1.82 |
| Na3–Br8 | 2.987 | 1 | 0.070 | 1.16 | 1.82 |
| Na4–Br9 | 3.003 | 1 | 0.064 | 1.17 | 1.83 |
| Na6–Br5 | 3.004 | 1 | 0.065 | 1.17 | 1.83 |
| Na4–Br7 | 3.009 | 1 | 0.061 | 1.20 | 1.81 |
| Na4–Br19 | 3.010 | 1 | 0.064 | 1.17 | 1.84 |
| Na5–Br1 | 3.015 | 1 | 0.063 | 1.18 | 1.84 |
| Na8–Br20 | 3.021 | 1 | 0.063 | 1.18 | 1.84 |
| Na1–Br20 | 3.029 | 1 | 0.062 | 1.18 | 1.85 |
| Na6–Br1 | 3.030 | 1 | 0.062 | 1.18 | 1.85 |
| Na6–Br4 | 3.038 | 1 | 0.057 | 1.18 | 1.85 |
| Na6–Br14 | 3.057 | 1 | 0.059 | 1.19 | 1.86 |
| Na1–Br3 | 3.072 | 1 | 0.057 | 1.20 | 1.87 |
| Na7–Br5 | 3.083 | 1 | 0.056 | 1.20 | 1.88 |
| Na8–Br19 | 3.108 | 1 | 0.052 | 1.21 | 1.90 |
| Na7–Br2 | 3.223 | 1 | 0.040 | 1.26 | 1.97 |
| Li7–Cu2 | 2.901 | 1 | 0.049 | 0.96 | 1.94 |
| Li3–Cu2 | 2.903 | 1 | 0.047 | 0.96 | 1.95 |
| Na8–Cu4 | 3.280 | 1 | 0.043 | 1.31 | 1.97 |
| Na7–Cu7 | 3.469 | 1 | 0.038 | 1.35 | 2.12 |
| Na7–Cu5 | 3.484 | 1 | 0.033 | 1.36 | 2.13 |
| Na3–Cu5 | 3.587 | 1 | 0.037 | 1.36 | 2.22 |
| Na1–Ga2 | 3.987 | 1 | 0.027 | 1.52 | 2.47 |

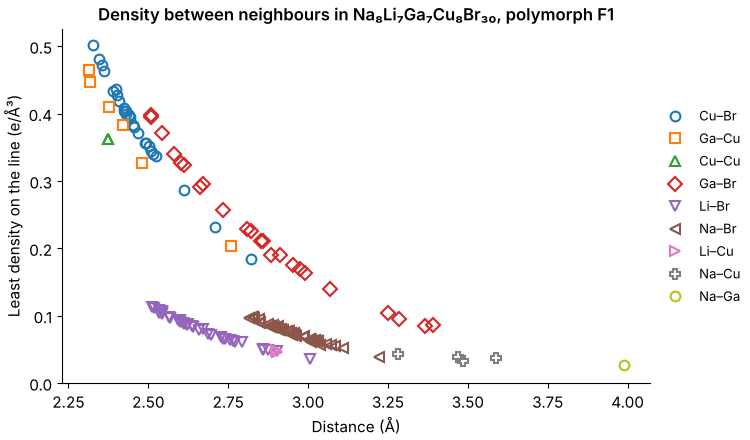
The least electron density on the straight line between each pair of neighbours, against their distance.

This is the density in e/Å³ along the densest contact of each pair of elements, against the share of the way from the first atom to the second.

| Share | Cu–Br, 2.33 Å | Ga–Cu, 2.31 Å | Cu–Cu, 2.37 Å | Ga–Br, 2.51 Å | Li–Br, 2.51 Å | Na–Br, 2.83 Å | Li–Cu, 2.90 Å | Na–Cu, 3.28 Å | Na–Ga, 3.99 Å |
| --- | --- | --- | --- | --- | --- | --- | --- | --- | --- |
| 0.15 | 27.6 | 30.6 | 25.7 | 23.6 | 1.77 | 6.37 | 1.02 | 3.74 | 1.62 |
| 0.20 | 10.8 | 10.4 | 9.88 | 7.22 | 0.558 | 2.09 | 0.275 | 1.03 | 0.351 |
| 0.25 | 4.04 | 3.6 | 3.71 | 2.38 | 0.208 | 0.7 | 0.0915 | 0.301 | 0.0903 |
| 0.30 | 1.66 | 1.53 | 1.56 | 0.988 | 0.119 | 0.258 | 0.0525 | 0.103 | 0.0369 |
| 0.35 | 0.841 | 0.862 | 0.802 | 0.553 | 0.118 | 0.124 | 0.0492 | 0.051 | 0.0277 |
| 0.40 | 0.564 | 0.612 | 0.508 | 0.42 | 0.153 | 0.0988 | 0.0568 | 0.0426 | 0.0274 |
| 0.45 | 0.502 | 0.506 | 0.392 | 0.4 | 0.215 | 0.122 | 0.07 | 0.048 | 0.0293 |
| 0.50 | 0.553 | 0.466 | 0.362 | 0.444 | 0.311 | 0.18 | 0.0911 | 0.0605 | 0.0325 |
| 0.55 | 0.684 | 0.481 | 0.39 | 0.546 | 0.454 | 0.277 | 0.126 | 0.0816 | 0.0386 |
| 0.60 | 0.887 | 0.588 | 0.506 | 0.719 | 0.666 | 0.433 | 0.186 | 0.119 | 0.0512 |
| 0.65 | 1.17 | 0.894 | 0.793 | 0.973 | 0.96 | 0.675 | 0.308 | 0.187 | 0.0787 |
| 0.70 | 1.61 | 1.74 | 1.55 | 1.34 | 1.37 | 1.03 | 0.604 | 0.346 | 0.138 |
| 0.75 | 2.7 | 4.14 | 3.68 | 2.08 | 2.14 | 1.56 | 1.43 | 0.788 | 0.28 |
| 0.80 | 7.32 | 10.9 | 9.84 | 5.03 | 5.05 | 3.02 | 4.16 | 2.32 | 0.737 |
| 0.85 | 28.7 | 27.7 | 25.6 | 20.6 | 20.5 | 11.6 | 13.8 | 8.65 | 3.05 |

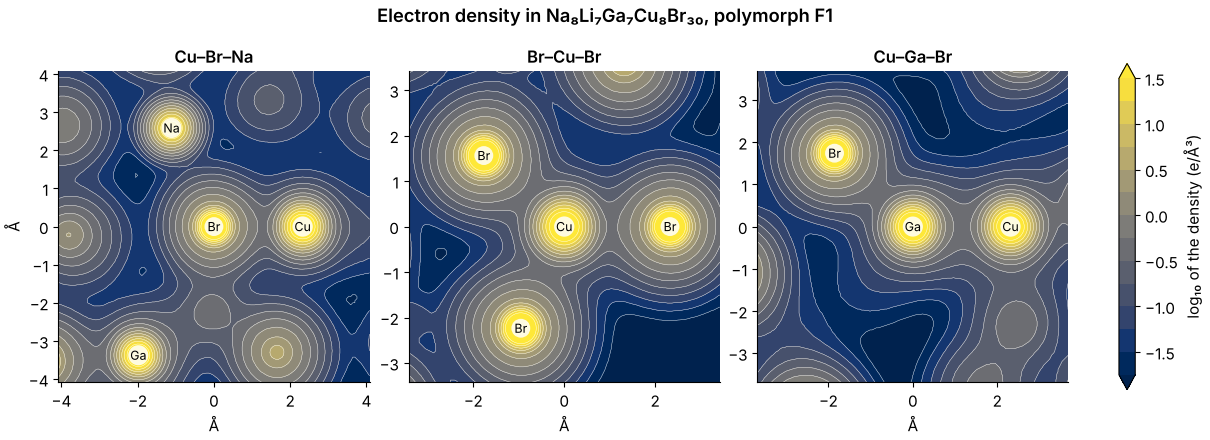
The density of all electrons in planes through Cu–Br–Na, Br–Cu–Br and Cu–Ga–Br, with contours a quarter of a decade apart. Atoms within 0.35 Å of a plane are labelled.

The electron localisation function, ELF, is near 1 where electrons pair, 0.5 in a uniform gas, and near 0 between closed shells. It was found from the smooth valence orbitals on a grid of 64×80×80 points, so it is only qualitative near a nucleus, and means nothing inside the cores. These are its values along the same lines.

| Share | Cu–Br | Ga–Cu | Cu–Cu | Ga–Br | Li–Br | Na–Br | Li–Cu | Na–Cu | Na–Ga |
| --- | --- | --- | --- | --- | --- | --- | --- | --- | --- |
| 0.25 | 0.11 | 0.16 | 0.15 | 0.15 | 0.12 | 0.32 | 0.02 | 0.21 | 0.04 |
| 0.30 | 0.16 | 0.26 | 0.21 | 0.19 | 0.00 | 0.12 | 0.01 | 0.04 | 0.01 |
| 0.35 | 0.15 | 0.30 | 0.21 | 0.18 | 0.08 | 0.02 | 0.03 | 0.01 | 0.01 |
| 0.40 | 0.15 | 0.37 | 0.20 | 0.24 | 0.38 | 0.03 | 0.09 | 0.02 | 0.02 |
| 0.45 | 0.27 | 0.47 | 0.24 | 0.42 | 0.75 | 0.24 | 0.14 | 0.05 | 0.03 |
| 0.50 | 0.54 | 0.46 | 0.27 | 0.61 | 0.84 | 0.61 | 0.16 | 0.10 | 0.03 |
| 0.55 | 0.73 | 0.31 | 0.24 | 0.74 | 0.88 | 0.81 | 0.18 | 0.12 | 0.04 |
| 0.60 | 0.83 | 0.21 | 0.21 | 0.81 | 0.89 | 0.86 | 0.19 | 0.15 | 0.06 |
| 0.65 | 0.86 | 0.20 | 0.22 | 0.84 | 0.90 | 0.89 | 0.19 | 0.17 | 0.13 |
| 0.70 | 0.85 | 0.19 | 0.22 | 0.84 | 0.89 | 0.90 | 0.21 | 0.18 | 0.24 |
| 0.75 | 0.81 | 0.13 | 0.15 | 0.81 | 0.87 | 0.88 | 0.22 | 0.21 | 0.21 |

| Pair | Mean ELF where the density is least |
| --- | --- |
| Cu–Br | 0.22 |
| Ga–Cu | 0.38 |
| Cu–Cu | 0.27 |
| Ga–Br | 0.25 |
| Li–Br | 0.02 |
| Na–Br | 0.02 |
| Li–Cu | 0.01 |
| Na–Cu | 0.02 |
| Na–Ga | 0.02 |

Its maxima above 0.6 that lie over 0.45 Å from every nucleus mark bonding pairs, lone pairs, or the closed outer shell of an anion or a cation. One this close to a heavy atom can lie inside its core. In a void with almost no density the function is unreliable. Those over 0.5 Å beyond the nearest atom's covalent radius aren't listed. This is the highest beside each site.

| Nearest site | ELF | Fractional position | Distance (Å) | Next nearest | Its distance (Å) |
| --- | --- | --- | --- | --- | --- |
| Br16 | 0.91 | 0.484 0.738 0.700 | 0.82 | Cu3 | 2.65 |
| Br17 | 0.91 | 0.391 0.462 0.812 | 0.88 | Na1 | 2.17 |
| Br25 | 0.91 | 0.953 0.888 0.712 | 0.86 | Ga2 | 2.73 |
| Br26 | 0.91 | 0.609 0.312 0.625 | 0.80 | Cu7 | 2.80 |
| Br7 | 0.91 | 0.312 0.812 0.825 | 0.83 | Na4 | 2.67 |
| Br4 | 0.91 | 0.219 0.625 0.625 | 0.80 | Cu8 | 2.84 |
| Br15 | 0.90 | 0.984 0.825 0.400 | 0.87 | Na7 | 2.14 |
| Br28 | 0.90 | 0.938 0.938 0.912 | 0.83 | Ga1 | 2.87 |
| Br29 | 0.90 | 0.797 0.675 0.012 | 0.82 | Ga7 | 2.79 |
| Br11 | 0.90 | 0.078 0.738 0.125 | 0.86 | Ga5 | 2.84 |
| Br27 | 0.90 | 0.406 0.975 0.688 | 0.82 | Na4 | 2.16 |
| Br24 | 0.90 | 0.234 0.600 0.362 | 0.87 | Li7 | 1.78 |
| Br5 | 0.90 | 0.047 0.300 0.562 | 0.82 | Na6 | 2.22 |
| Br9 | 0.90 | 0.812 0.075 0.800 | 0.79 | Cu5 | 2.65 |
| Br18 | 0.90 | 0.203 0.250 0.762 | 0.79 | Cu5 | 2.69 |
| Br8 | 0.90 | 0.125 0.488 0.838 | 0.85 | Cu5 | 2.80 |
| Br6 | 0.90 | 0.781 0.875 0.500 | 0.83 | Na7 | 2.41 |
| Br3 | 0.90 | 0.562 0.512 0.250 | 0.81 | Na2 | 2.16 |
| Br20 | 0.90 | 0.500 0.712 0.150 | 0.86 | Li2 | 1.66 |
| Br2 | 0.90 | 0.766 0.875 0.238 | 0.91 | Li2 | 1.63 |
| Br22 | 0.90 | 0.719 0.388 0.362 | 0.80 | Li6 | 2.59 |
| Br12 | 0.90 | 0.016 0.500 0.125 | 0.86 | Li4 | 1.82 |
| Br13 | 0.90 | 0.438 0.462 0.500 | 0.87 | Na6 | 2.05 |
| Br21 | 0.90 | 0.250 0.350 0.100 | 0.87 | Na2 | 1.96 |
| Br23 | 0.89 | 0.562 0.150 0.388 | 0.91 | Li6 | 1.64 |
| Br14 | 0.89 | 0.328 0.175 0.425 | 0.84 | Li6 | 1.86 |
| Br30 | 0.89 | 0.531 0.250 0.000 | 0.83 | Li3 | 1.73 |
| Br19 | 0.89 | 0.781 0.150 0.088 | 0.85 | Li5 | 1.90 |
| Br10 | 0.89 | 0.375 0.100 0.138 | 0.83 | Na8 | 2.20 |
| Br1 | 0.89 | 0.000 0.238 0.300 | 0.88 | Li1 | 1.80 |
| Ga2 | 0.71 | 0.188 0.962 0.875 | 1.38 | Br7 | 2.73 |
| Li2 | 0.64 | 0.500 0.762 0.250 | 1.63 | Br20 | 1.78 |
| Ga5 | 0.63 | 0.031 0.788 0.875 | 1.37 | Cu6 | 1.69 |
| Ga1 | 0.61 | 0.625 0.775 0.912 | 1.25 | Cu4 | 1.61 |

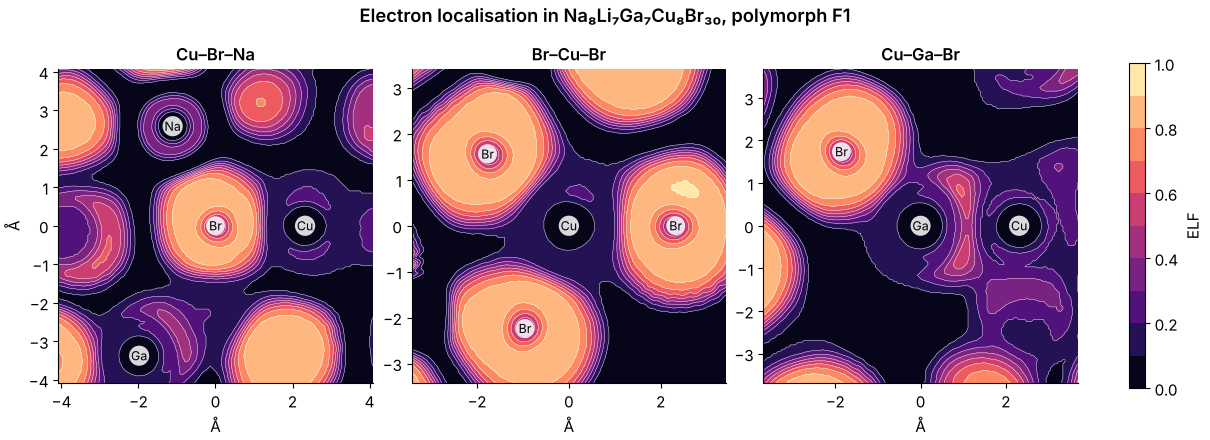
The electron localisation function of the valence electrons in planes through Cu–Br–Na, Br–Cu–Br and Cu–Ga–Br. Atoms within 0.35 Å of a plane are labelled, and values inside their cores mean nothing. Any specks or ragged edges where the density is low are numerical noise.

VASP averages an electron's electrostatic energy in the smooth density over a small sphere round each nucleus. Between atoms of one element, a lower energy tends to bind the core electrons more tightly. It isn't a core level, which also feels exchange and correlation, and the true shape of the atom's own shells inside its sphere. So calculated core levels can split by more or less. These are VASP's values in eV, with the atoms in order of atomic number.

```
 average (electrostatic) potential at core
       1 -44.5292       2 -44.1418       3 -44.4067       4 -44.4744       5 -44.5227
       6 -44.2703       7 -44.3147       8 -52.1772       9 -51.9511      10 -52.0972
      11 -52.2577      12 -52.1959      13 -52.3815      14 -52.4359      15 -52.1630
      16 -61.5126      17 -61.5543      18 -61.9934      19 -61.9046      20 -62.1607
      21 -62.6709      22 -61.4471      23 -61.3770      24-119.2526      25-119.0433
      26-119.2074      27-119.0605      28-119.3014      29-119.1194      30-119.3723
      31 -68.4425      32 -68.6554      33 -68.4893      34 -68.7369      35 -68.9024
      36 -68.6115      37 -68.7930      38 -68.6754      39 -68.5591      40 -68.3212
      41 -68.6427      42 -68.6001      43 -68.3514      44 -68.6789      45 -68.8473
      46 -68.4701      47 -68.8968      48 -68.5980      49 -68.6300      50 -68.5835
      51 -68.2303      52 -68.7260      53 -68.3333      54 -68.7331      55 -68.8348
      56 -68.8710      57 -68.8106      58 -68.6832      59 -68.5637      60 -68.2521
```

| Site | Energy at the core (eV) | Below the element's mean (eV) | Madelung potential of the Bader charges (V) | Of the nominal charges (V) |
| --- | --- | --- | --- | --- |
| Na1 | -52.177 | -0.03 | -7.39 | -9.56 |
| Na2 | -51.951 | -0.26 | -7.34 | -9.53 |
| Na3 | -52.097 | -0.11 | -6.46 | -8.32 |
| Na4 | -52.258 | +0.05 | -6.98 | -8.73 |
| Na5 | -52.196 | -0.01 | -7.20 | -9.49 |
| Na6 | -52.382 | +0.17 | -7.14 | -9.01 |
| Na7 | -52.436 | +0.23 | -7.30 | -9.33 |
| Na8 | -52.163 | -0.04 | -6.43 | -7.98 |
| Li1 | -44.529 | +0.15 | -7.91 | -9.96 |
| Li2 | -44.142 | -0.24 | -8.50 | -10.65 |
| Li3 | -44.407 | +0.03 | -7.87 | -9.59 |
| Li4 | -44.474 | +0.09 | -8.33 | -10.87 |
| Li5 | -44.523 | +0.14 | -8.16 | -10.59 |
| Li6 | -44.270 | -0.11 | -7.57 | -8.85 |
| Li7 | -44.315 | -0.07 | -7.60 | -9.23 |
| Ga1 | -119.253 | +0.06 | -4.56 | -5.58 |
| Ga2 | -119.043 | -0.15 | -6.08 | -8.68 |
| Ga3 | -119.207 | +0.01 | -3.86 | -3.41 |
| Ga4 | -119.061 | -0.13 | -4.25 | -6.16 |
| Ga5 | -119.301 | +0.11 | -5.40 | -4.98 |
| Ga6 | -119.119 | -0.07 | -4.98 | -7.54 |
| Ga7 | -119.372 | +0.18 | -4.28 | -2.33 |
| Cu1 | -61.513 | -0.31 | -5.95 | -9.42 |
| Cu2 | -61.554 | -0.27 | -5.61 | -10.13 |
| Cu3 | -61.993 | +0.17 | -2.66 | -3.48 |
| Cu4 | -61.905 | +0.08 | -2.84 | -6.63 |
| Cu5 | -62.161 | +0.33 | -5.38 | -9.43 |
| Cu6 | -62.671 | +0.84 | +3.04 | +1.61 |
| Cu7 | -61.447 | -0.38 | -5.78 | -9.86 |
| Cu8 | -61.377 | -0.45 | -5.72 | -9.11 |
| Br1 | -68.442 | -0.17 | +8.28 | +8.04 |
| Br2 | -68.655 | +0.04 | +6.89 | +7.67 |
| Br3 | -68.489 | -0.13 | +6.41 | +7.81 |
| Br4 | -68.737 | +0.12 | +5.51 | +8.79 |
| Br5 | -68.902 | +0.28 | +5.62 | +8.27 |
| Br6 | -68.612 | -0.01 | +5.51 | +8.20 |
| Br7 | -68.793 | +0.18 | +5.63 | +9.13 |
| Br8 | -68.675 | +0.06 | +5.81 | +8.16 |
| Br9 | -68.559 | -0.06 | +5.54 | +7.86 |
| Br10 | -68.321 | -0.30 | +8.12 | +8.44 |
| Br11 | -68.643 | +0.03 | +5.67 | +7.28 |
| Br12 | -68.600 | -0.02 | +7.23 | +8.00 |
| Br13 | -68.351 | -0.27 | +6.69 | +9.85 |
| Br14 | -68.679 | +0.06 | +7.05 | +8.53 |
| Br15 | -68.847 | +0.23 | +4.71 | +7.85 |
| Br16 | -68.470 | -0.15 | +4.49 | +9.30 |
| Br17 | -68.897 | +0.28 | +5.22 | +8.67 |
| Br18 | -68.598 | -0.02 | +4.30 | +6.83 |
| Br19 | -68.630 | +0.01 | +8.07 | +8.76 |
| Br20 | -68.584 | -0.03 | +7.26 | +8.75 |
| Br21 | -68.230 | -0.39 | +6.71 | +6.77 |
| Br22 | -68.726 | +0.11 | +6.88 | +9.36 |
| Br23 | -68.333 | -0.28 | +7.58 | +8.97 |
| Br24 | -68.733 | +0.12 | +6.18 | +8.31 |
| Br25 | -68.835 | +0.22 | +3.78 | +10.65 |
| Br26 | -68.871 | +0.25 | +6.37 | +10.24 |
| Br27 | -68.811 | +0.19 | +5.14 | +8.88 |
| Br28 | -68.683 | +0.07 | +5.85 | +8.69 |
| Br29 | -68.564 | -0.05 | +6.18 | +8.84 |
| Br30 | -68.252 | -0.37 | +7.10 | +7.82 |

The Madelung potentials are Ewald sums over point charges at the other nuclei. A higher one binds electrons more tightly, but it leaves out the atom's own charge and the shapes of its neighbours, so it need not follow small shifts. Their energy, E = ½ Σ qV, is -2.29 eV per atom with the Bader charges and -4.10 with the nominal ones.

## Thermal expansion and heat capacity of polymorph F1

The phonons here are calculated in the learned interatomic potential that was used for the structure search.

A harmonic crystal doesn't expand. A real one does because its frequencies change with strain, so that straining it can lower the phonons' free energy at the cost of some elastic energy. Two routes are taken. The first expands to first order about the static structure, which gives every direction. The second finds the least of the free energy over several volumes, which also gives the bulk modulus against temperature, but it keeps the static shape of the cell at each volume. Neither includes the change of frequency that the phonons' own amplitudes bring.

Polymorph F1 is an ensemble of orderings, and the values are those of ordering F1-1 (P1, 60 atoms) alone. It stands for 72% of the weight at 300 K, which is its own and that of any other orderings that weren't calculated and are assigned to it. It is periodic, so disorder among the sites isn't included.

### Polymorph F1

The ordering (P1, 60 atoms) was taken from DFT and relaxed again in the learned potential, since phonons need a structure at rest in the forces that are used. Its volume went from 24.528 to 24.849 Å³ per atom, a change of 1.3%, and the furthest that an atom moved within the cell was 0.501 Å. The conventional cell is then a = 10.762, b = 12.655 and c = 13.391 Å, with α = 112.4°, β = 96.2° and γ = 112.3°.

The force constants come from moving each of the 60 atoms of the primitive cell by ±0.02 Å along three axes, in a supercell of 1680 atoms whose shortest repeat is 36.0 Å. On a mesh of 8×6×6 wave vectors, which avoids Γ, the frequencies reach 11.12 THz and average 3.56 THz. The lowest is 0.11 THz, so none is imaginary.

The mesh's modes are spread as follows, per atom of the crystal. Each mode is divided among the elements by their shares of its kinetic energy.

| Frequency (THz) | All | Li | Na | Cu | Ga | Br |
| --- | --- | --- | --- | --- | --- | --- |
| 0.00 to 0.37 | 0.0037 | 0.0000 | 0.0002 | 0.0005 | 0.0005 | 0.0024 |
| 0.37 to 0.74 | 0.0434 | 0.0005 | 0.0020 | 0.0074 | 0.0070 | 0.0265 |
| 0.74 to 1.11 | 0.1694 | 0.0017 | 0.0063 | 0.0412 | 0.0290 | 0.0912 |
| 1.11 to 1.48 | 0.2713 | 0.0027 | 0.0104 | 0.0676 | 0.0447 | 0.1459 |
| 1.48 to 1.85 | 0.2825 | 0.0033 | 0.0128 | 0.0440 | 0.0506 | 0.1717 |
| 1.85 to 2.22 | 0.2705 | 0.0039 | 0.0122 | 0.0276 | 0.0399 | 0.1868 |
| 2.22 to 2.59 | 0.2443 | 0.0031 | 0.0142 | 0.0214 | 0.0326 | 0.1730 |
| 2.59 to 2.97 | 0.1791 | 0.0023 | 0.0156 | 0.0145 | 0.0168 | 0.1298 |
| 2.97 to 3.34 | 0.1752 | 0.0021 | 0.0176 | 0.0186 | 0.0190 | 0.1179 |
| 3.34 to 3.71 | 0.1597 | 0.0025 | 0.0311 | 0.0143 | 0.0155 | 0.0963 |
| 3.71 to 4.08 | 0.1455 | 0.0029 | 0.0389 | 0.0136 | 0.0151 | 0.0749 |
| 4.08 to 4.45 | 0.1725 | 0.0063 | 0.0619 | 0.0183 | 0.0112 | 0.0748 |
| 4.45 to 4.82 | 0.1624 | 0.0097 | 0.0444 | 0.0252 | 0.0105 | 0.0726 |
| 4.82 to 5.19 | 0.1229 | 0.0126 | 0.0343 | 0.0199 | 0.0079 | 0.0482 |
| 5.19 to 5.56 | 0.0993 | 0.0130 | 0.0357 | 0.0150 | 0.0055 | 0.0300 |
| 5.56 to 5.93 | 0.0757 | 0.0206 | 0.0226 | 0.0109 | 0.0063 | 0.0154 |
| 5.93 to 6.30 | 0.0787 | 0.0219 | 0.0270 | 0.0099 | 0.0061 | 0.0138 |
| 6.30 to 6.67 | 0.0417 | 0.0224 | 0.0068 | 0.0039 | 0.0024 | 0.0062 |
| 6.67 to 7.04 | 0.0284 | 0.0126 | 0.0008 | 0.0079 | 0.0011 | 0.0060 |
| 7.04 to 7.41 | 0.0590 | 0.0364 | 0.0017 | 0.0051 | 0.0100 | 0.0058 |
| 7.41 to 7.78 | 0.0315 | 0.0132 | 0.0008 | 0.0038 | 0.0103 | 0.0034 |
| 7.78 to 8.16 | 0.0181 | 0.0160 | 0.0004 | 0.0004 | 0.0003 | 0.0009 |
| 8.16 to 8.53 | 0.0326 | 0.0154 | 0.0003 | 0.0085 | 0.0066 | 0.0018 |
| 8.53 to 8.90 | 0.0326 | 0.0302 | 0.0009 | 0.0001 | 0.0003 | 0.0011 |
| 8.90 to 9.27 | 0.0229 | 0.0216 | 0.0003 | 0.0001 | 0.0002 | 0.0007 |
| 9.27 to 9.64 | 0.0309 | 0.0291 | 0.0005 | 0.0001 | 0.0001 | 0.0011 |
| 9.64 to 10.01 | 0.0128 | 0.0121 | 0.0001 | 0.0000 | 0.0001 | 0.0005 |
| 10.38 to 10.75 | 0.0167 | 0.0159 | 0.0001 | 0.0000 | 0.0001 | 0.0006 |
| 10.75 to 11.12 | 0.0167 | 0.0160 | 0.0001 | 0.0000 | 0.0001 | 0.0005 |

#### Heat capacity and entropy

With x = hν/kT, a mode adds k·x²eˣ/(eˣ − 1)² to the heat capacity, k[x/(eˣ − 1) − ln(1 − e⁻ˣ)] to the entropy, and hν/2 + kT ln(1 − e⁻ˣ) to the free energy. These are averaged over the mesh, and given per atom. The mean square frequency is 17.59 THz², which corresponds to a Debye temperature of (h/k)·√(5⟨ν²⟩/3) = 260 K.

| T (K) | Free energy (meV) | Energy (meV) | Entropy (k) | Cv (k) | Cv (J/(g K)) |
| --- | --- | --- | --- | --- | --- |
| 0 | 22.10 | 22.10 | 0.0000 | 0.0000 | 0.0000 |
| 30 | 21.72 | 22.92 | 0.4639 | 0.8588 | 0.1182 |
| 40 | 21.19 | 23.81 | 0.7597 | 1.2041 | 0.1657 |
| 50 | 20.41 | 24.98 | 1.0604 | 1.4922 | 0.2053 |
| 75 | 17.34 | 28.79 | 1.7708 | 2.0036 | 0.2756 |
| 100 | 12.84 | 33.47 | 2.3932 | 2.3127 | 0.3182 |
| 125 | 7.09 | 38.67 | 2.9316 | 2.5055 | 0.3447 |
| 150 | 0.26 | 44.21 | 3.4002 | 2.6309 | 0.3620 |
| 200 | −16.13 | 55.90 | 4.1793 | 2.7751 | 0.3818 |
| 250 | −35.54 | 68.03 | 4.8074 | 2.8501 | 0.3921 |
| 300 | −57.41 | 80.41 | 5.3312 | 2.8935 | 0.3981 |
| 350 | −81.37 | 92.94 | 5.7794 | 2.9206 | 0.4018 |
| 400 | −107.13 | 105.57 | 6.1707 | 2.9387 | 0.4043 |
| 450 | −134.48 | 118.26 | 6.5176 | 2.9512 | 0.4060 |
| 500 | −163.25 | 130.99 | 6.8290 | 2.9603 | 0.4073 |
| 600 | −224.49 | 156.56 | 7.3699 | 2.9723 | 0.4089 |
| 700 | −290.03 | 182.21 | 7.8287 | 2.9795 | 0.4099 |
| 800 | −359.24 | 207.90 | 8.2268 | 2.9843 | 0.4106 |
| 900 | −431.68 | 233.64 | 8.5785 | 2.9876 | 0.4110 |
| 1000 | −506.99 | 259.39 | 8.8934 | 2.9899 | 0.4114 |

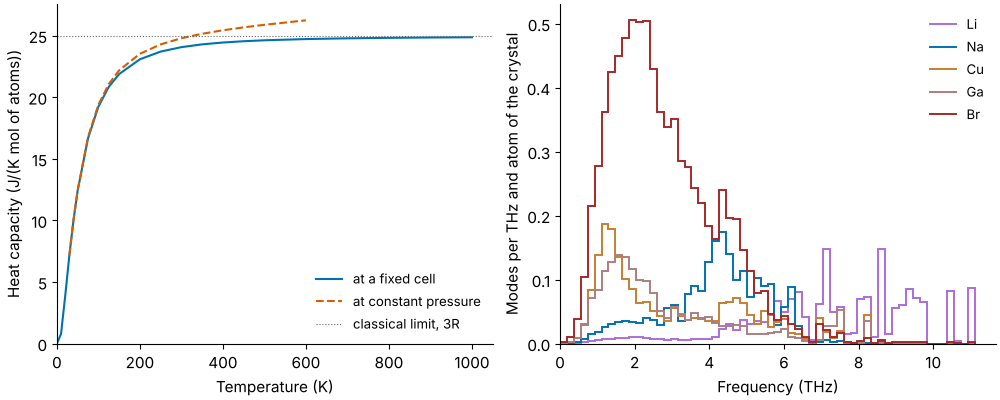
The lattice's heat capacity in F1 (left), and the density of the phonons from which it comes, divided among the elements by their shares of each mode's kinetic energy (right). The curve at constant pressure ends before the strain from warming passes 1.7% in the mean or 3% in one direction.

#### Stiffness

The cell was strained by ±0.6% in each of the six Voigt directions, with shears as engineering strains, and its atoms were relaxed each time. x, y and z are the Cartesian axes in which the conventional cell's unit vectors are a = (1.000, 0.000, 0.000), b = (−0.379, 0.925, 0.000), c = (−0.108, −0.456, 0.883). Stresses are in GPa, and positive in tension.

| Strain | xx | yy | zz | yz | xz | xy | Energy (meV/atom) | Largest shift (Å) |
| --- | --- | --- | --- | --- | --- | --- | --- | --- |
| +xx | 0.210 | 0.096 | 0.080 | 0.003 | 0.007 | 0.012 | 0.100 | 0.019 |
| −xx | −0.219 | −0.101 | −0.084 | −0.004 | −0.006 | −0.015 | 0.102 | 0.020 |
| +yy | 0.096 | 0.189 | 0.082 | 0.011 | 0.001 | 0.013 | 0.089 | 0.025 |
| −yy | −0.102 | −0.197 | −0.087 | −0.012 | −0.001 | −0.013 | 0.091 | 0.024 |
| +zz | 0.080 | 0.083 | 0.158 | 0.000 | −0.003 | 0.007 | 0.076 | 0.038 |
| −zz | −0.084 | −0.087 | −0.172 | 0.001 | 0.002 | −0.008 | 0.079 | 0.032 |
| +yz | 0.003 | 0.011 | −0.001 | 0.053 | 0.000 | −0.009 | 0.026 | 0.017 |
| −yz | −0.004 | −0.011 | 0.000 | −0.053 | 0.001 | 0.009 | 0.027 | 0.015 |
| +xz | 0.005 | 0.000 | −0.004 | −0.001 | 0.057 | 0.001 | 0.028 | 0.015 |
| −xz | −0.006 | −0.001 | 0.001 | 0.000 | −0.057 | −0.001 | 0.028 | 0.013 |
| +xy | 0.012 | 0.012 | 0.006 | −0.009 | 0.001 | 0.073 | 0.036 | 0.015 |
| −xy | −0.015 | −0.014 | −0.009 | 0.009 | −0.001 | −0.072 | 0.036 | 0.015 |

Each column of the stiffness is the difference between two such stresses over 0.012. So C₁₁ = (0.210 − (−0.219))/0.012 = 35.7 GPa. Making the matrix symmetric and giving it the relaxed structure's symmetry changes no entry by more than 0.1 GPa.

| C (GPa) | xx | yy | zz | yz | xz | xy |
| --- | --- | --- | --- | --- | --- | --- |
| xx | 35.7 | 16.5 | 13.7 | 0.6 | 1.0 | 2.2 |
| yy | 16.5 | 32.2 | 14.1 | 1.9 | 0.1 | 2.2 |
| zz | 13.7 | 14.1 | 27.5 | −0.1 | −0.4 | 1.3 |
| yz | 0.6 | 1.9 | −0.1 | 8.8 | −0.1 | −1.5 |
| xz | 1.0 | 0.1 | −0.4 | −0.1 | 9.5 | 0.2 |
| xy | 2.2 | 2.2 | 1.3 | −1.5 | 0.2 | 12.1 |

Its least eigenvalue is 7.9 GPa, so it resists every strain. Its inverse is the compliance S, and one over the sum of S's upper left nine entries is the static bulk modulus under even pressure, 19.7 GPa.

#### Grüneisen parameters

The force constants were calculated again in each of the twelve strained cells. A mode with eigenvector e and angular frequency ω then has γᵢ = −⟨e|∂D/∂εᵢ|e⟩/(2ω²) = −∂ln ω/∂εᵢ, where D is the dynamical matrix, and its volume parameter is the mean of γ along x, y and z. The optical modes at Γ are these. Modes within 0.005 THz share their mean. No separate long-range electric term is added to the phonons, so the splitting of longitudinal from transverse optical modes is missing at Γ and rough near it.

| Mode | THz | Mostly | γ xx | γ yy | γ zz | γ volume |
| --- | --- | --- | --- | --- | --- | --- |
| 4 | 0.80 | Br 54% | 0.78 | 0.14 | 5.07 | 2.00 |
| 5 | 0.83 | Br 44% | −0.65 | 0.16 | 2.93 | 0.81 |
| 6 | 0.86 | Br 65% | 0.34 | 0.53 | 2.03 | 0.97 |
| 7 | 0.88 | Br 54% | −1.05 | 0.42 | 3.67 | 1.01 |
| 8 | 0.98 | Cu 44% | 0.84 | 0.08 | −0.84 | 0.03 |
| 9 | 1.01 | Br 54% | 0.44 | 0.13 | 0.95 | 0.51 |
| 10 | 1.02 | Br 49% | −0.13 | −0.18 | 0.59 | 0.09 |
| 11 | 1.08 | Br 48% | 0.42 | 0.17 | 1.20 | 0.60 |
| 12 | 1.11 | Br 51% | 0.62 | −0.61 | 0.11 | 0.04 |
| 13 | 1.13 | Br 49% | 0.90 | 0.00 | 1.31 | 0.73 |
| 14 | 1.15 | Br 66% | 0.47 | 0.40 | 1.86 | 0.91 |
| 15 | 1.17 | Br 46% | 0.61 | 0.41 | 1.59 | 0.87 |
| 16 | 1.20 | Br 44% | 0.40 | 1.40 | 1.06 | 0.96 |
| 17 | 1.23 | Br 45% | 0.21 | 0.89 | 0.85 | 0.65 |
| 18 | 1.24 | Br 55% | 0.70 | 0.37 | 1.63 | 0.90 |
| 19 | 1.26 | Br 57% | 0.80 | 0.57 | 1.60 | 0.99 |
| 20 | 1.29 | Br 55% | 0.26 | 0.27 | 0.49 | 0.34 |
| 21 | 1.29 | Br 52% | 0.26 | 0.27 | 0.49 | 0.34 |
| 22 | 1.33 | Br 59% | 1.07 | 1.59 | 1.31 | 1.32 |
| 23 | 1.35 | Br 60% | 0.82 | 1.51 | 1.74 | 1.36 |
| 24 | 1.37 | Br 53% | 0.72 | 0.93 | 0.95 | 0.87 |
| 25 | 1.38 | Br 48% | 0.95 | 0.69 | 0.24 | 0.63 |
| 26 | 1.41 | Br 60% | 1.11 | 0.86 | 1.16 | 1.04 |
| 27 | 1.41 | Br 48% | 1.11 | 0.86 | 1.16 | 1.04 |
| 28 | 1.42 | Br 54% | 0.66 | 1.36 | 0.70 | 0.91 |
| 29 | 1.45 | Br 62% | 0.62 | 0.65 | 1.42 | 0.89 |
| 30 | 1.48 | Br 52% | 0.88 | 0.97 | 1.22 | 1.02 |
| 31 | 1.51 | Br 59% | 1.07 | 1.17 | 0.99 | 1.07 |
| 32 | 1.54 | Br 61% | 0.70 | 0.74 | 1.23 | 0.89 |
| 33 | 1.55 | Br 60% | 0.51 | 0.03 | 0.81 | 0.45 |
| 34 | 1.56 | Br 62% | 1.05 | 1.13 | 0.65 | 0.95 |
| 35 | 1.57 | Br 63% | 1.92 | 1.28 | 1.06 | 1.42 |
| 36 | 1.60 | Br 67% | 0.76 | 0.92 | 1.39 | 1.02 |
| 37 | 1.63 | Br 58% | 0.64 | 1.10 | 1.02 | 0.92 |
| 38 | 1.66 | Br 61% | 1.43 | 1.37 | 1.51 | 1.44 |
| 39 | 1.67 | Br 72% | 0.81 | 1.16 | 1.09 | 1.02 |
| 40 | 1.71 | Br 56% | 0.66 | 0.90 | 1.20 | 0.92 |
| 41 | 1.73 | Br 54% | 0.76 | 1.15 | 1.29 | 1.07 |
| 42 | 1.74 | Br 60% | 1.19 | 1.22 | 1.65 | 1.35 |
| 43 | 1.78 | Br 63% | 0.66 | 0.90 | 0.98 | 0.85 |
| 44 | 1.80 | Br 70% | 1.42 | 1.08 | 0.81 | 1.10 |
| 45 | 1.80 | Br 65% | 1.42 | 1.08 | 0.81 | 1.10 |
| 46 | 1.85 | Br 63% | 1.16 | 1.44 | 1.12 | 1.24 |
| 47 | 1.86 | Br 65% | 1.18 | 0.94 | 1.04 | 1.05 |
| 48 | 1.88 | Br 62% | 0.75 | 0.86 | 0.57 | 0.73 |
| 49 | 1.90 | Br 69% | 1.27 | 1.51 | 0.67 | 1.15 |
| 50 | 1.92 | Br 62% | 0.43 | 0.18 | 0.88 | 0.50 |
| 51 | 1.94 | Br 69% | 0.97 | 1.45 | 2.10 | 1.51 |
| 52 | 1.95 | Br 62% | 0.73 | 1.39 | 1.64 | 1.25 |
| 53 | 1.99 | Br 75% | 1.24 | 1.72 | 1.23 | 1.40 |
| 54 | 2.02 | Br 67% | 1.02 | 1.52 | 1.55 | 1.37 |
| 55 | 2.04 | Br 68% | 1.05 | 1.30 | 1.03 | 1.12 |
| 56 | 2.05 | Br 70% | 1.05 | 1.30 | 1.03 | 1.12 |
| 57 | 2.07 | Br 75% | 0.97 | 1.32 | 1.62 | 1.30 |
| 58 | 2.09 | Br 72% | 0.95 | 1.45 | 1.22 | 1.20 |
| 59 | 2.13 | Br 71% | 1.29 | 1.48 | 0.95 | 1.24 |
| 60 | 2.14 | Br 73% | 1.29 | 1.24 | 1.72 | 1.42 |
| 61 | 2.16 | Br 75% | 0.89 | 1.13 | 1.36 | 1.13 |
| 62 | 2.18 | Br 71% | 1.19 | 0.85 | 0.64 | 0.89 |
| 63 | 2.22 | Br 61% | 1.17 | 1.08 | 1.04 | 1.10 |
| 64 | 2.23 | Br 77% | 1.27 | 1.23 | 0.88 | 1.13 |
| 65 | 2.26 | Br 73% | 1.00 | 0.91 | 1.24 | 1.05 |
| 66 | 2.28 | Br 77% | 1.06 | 1.01 | 1.41 | 1.16 |
| 67 | 2.31 | Br 61% | 1.37 | 1.77 | 1.47 | 1.54 |
| 68 | 2.33 | Br 71% | 1.28 | 1.16 | 0.63 | 1.03 |
| 69 | 2.37 | Br 54% | 1.68 | 1.85 | 1.92 | 1.82 |
| 70 | 2.39 | Br 68% | 1.24 | 1.44 | 1.55 | 1.41 |
| 71 | 2.40 | Br 77% | 1.36 | 0.90 | 0.88 | 1.05 |
| 72 | 2.44 | Br 70% | 1.39 | 1.53 | 1.35 | 1.43 |
| 73 | 2.49 | Br 76% | 1.20 | 1.52 | 0.67 | 1.13 |
| 74 | 2.51 | Br 76% | 1.03 | 1.10 | 1.24 | 1.13 |
| 75 | 2.52 | Br 70% | 1.03 | 1.10 | 1.24 | 1.13 |
| 76 | 2.54 | Br 65% | 0.80 | 0.93 | 0.90 | 0.88 |
| 77 | 2.56 | Br 76% | 1.77 | 1.16 | 1.29 | 1.41 |
| 78 | 2.63 | Br 75% | 1.35 | 0.95 | 0.85 | 1.05 |
| 79 | 2.64 | Br 71% | 1.58 | 1.25 | 1.13 | 1.32 |
| 80 | 2.66 | Br 74% | 1.09 | 0.91 | 1.67 | 1.23 |
| 81 | 2.70 | Br 80% | 1.21 | 1.10 | 0.99 | 1.10 |
| 82 | 2.75 | Br 73% | 1.10 | 1.12 | 0.80 | 1.01 |
| 83 | 2.80 | Br 75% | 1.26 | 1.25 | 1.07 | 1.20 |
| 84 | 2.84 | Br 78% | 1.09 | 1.22 | 0.92 | 1.07 |
| 85 | 2.88 | Br 72% | 1.39 | 1.26 | 0.54 | 1.06 |
| 86 | 2.89 | Br 73% | 1.20 | 1.14 | 0.81 | 1.05 |
| 87 | 2.92 | Br 53% | 1.97 | 3.11 | 0.69 | 1.92 |
| 88 | 2.97 | Br 73% | 1.37 | 1.28 | 1.16 | 1.27 |
| 89 | 2.98 | Br 56% | 1.69 | 1.44 | 1.54 | 1.56 |
| 90 | 3.02 | Br 72% | 1.17 | 1.29 | 1.07 | 1.17 |
| 91 | 3.05 | Br 68% | 1.21 | 1.36 | 1.36 | 1.31 |
| 92 | 3.07 | Br 62% | 1.01 | 1.27 | 1.19 | 1.15 |
| 93 | 3.12 | Br 72% | 1.09 | 1.36 | 0.70 | 1.05 |
| 94 | 3.15 | Br 75% | 1.36 | 1.42 | 1.12 | 1.30 |
| 95 | 3.17 | Br 74% | 1.14 | 1.24 | 0.95 | 1.11 |
| 96 | 3.17 | Br 61% | 1.14 | 1.24 | 0.95 | 1.11 |
| 97 | 3.21 | Br 66% | 1.06 | 1.51 | 1.14 | 1.24 |
| 98 | 3.27 | Br 76% | 1.09 | 1.30 | 0.90 | 1.10 |
| 99 | 3.30 | Br 69% | 1.12 | 1.49 | 0.86 | 1.16 |
| 100 | 3.36 | Br 69% | 1.19 | 1.48 | 1.08 | 1.25 |
| 101 | 3.40 | Br 81% | 1.38 | 1.62 | 0.64 | 1.22 |
| 102 | 3.46 | Br 58% | 1.74 | 1.98 | 0.52 | 1.41 |
| 103 | 3.49 | Br 61% | 1.62 | 2.05 | 0.30 | 1.32 |
| 104 | 3.52 | Na 46% | 1.29 | 1.73 | 2.37 | 1.80 |
| 105 | 3.58 | Br 59% | 1.34 | 1.63 | 0.85 | 1.27 |
| 106 | 3.59 | Br 52% | 1.34 | 1.63 | 0.85 | 1.27 |
| 107 | 3.64 | Br 51% | 1.27 | 0.89 | 1.17 | 1.11 |
| 108 | 3.65 | Br 58% | 1.11 | 1.22 | 1.20 | 1.18 |
| 109 | 3.74 | Br 63% | 1.56 | 1.72 | 0.18 | 1.15 |
| 110 | 3.80 | Br 56% | 1.90 | 1.46 | 0.70 | 1.35 |
| 111 | 3.84 | Br 57% | 1.55 | 1.56 | 1.29 | 1.47 |
| 112 | 3.88 | Br 49% | 1.32 | 1.87 | 0.70 | 1.30 |
| 113 | 3.89 | Br 53% | 1.37 | 1.13 | 0.86 | 1.12 |
| 114 | 3.93 | Br 51% | 1.45 | 1.01 | 1.92 | 1.46 |
| 115 | 3.98 | Br 52% | 1.34 | 1.23 | 1.17 | 1.24 |
| 116 | 4.03 | Br 47% | 1.16 | 1.02 | 1.47 | 1.22 |
| 117 | 4.07 | Na 45% | 1.74 | 1.66 | 1.89 | 1.76 |
| 118 | 4.13 | Br 42% | 1.74 | 1.35 | 1.49 | 1.53 |
| 119 | 4.16 | Br 44% | 1.52 | 1.69 | 1.31 | 1.51 |
| 120 | 4.19 | Na 46% | 2.19 | 1.20 | 1.69 | 1.69 |
| 121 | 4.23 | Br 50% | 1.25 | 1.46 | 0.67 | 1.13 |
| 122 | 4.27 | Br 49% | 1.52 | 1.84 | 1.62 | 1.66 |
| 123 | 4.28 | Na 48% | 2.49 | 1.61 | 1.61 | 1.90 |
| 124 | 4.34 | Na 57% | 2.66 | 1.36 | 1.44 | 1.82 |
| 125 | 4.35 | Br 50% | 1.66 | 0.91 | 0.53 | 1.03 |
| 126 | 4.38 | Br 41% | 2.32 | 1.30 | 1.57 | 1.73 |
| 127 | 4.41 | Br 47% | 1.26 | 1.66 | 1.31 | 1.41 |
| 128 | 4.44 | Br 56% | 1.18 | 0.86 | 0.54 | 0.86 |
| 129 | 4.47 | Na 43% | 2.35 | 1.06 | 1.68 | 1.70 |
| 130 | 4.50 | Br 43% | 1.50 | 1.11 | 0.61 | 1.07 |
| 131 | 4.55 | Na 41% | 1.70 | 1.53 | 1.40 | 1.54 |
| 132 | 4.58 | Br 48% | 1.58 | 1.42 | 1.71 | 1.57 |
| 133 | 4.63 | Br 57% | 1.03 | 1.10 | 1.21 | 1.11 |
| 134 | 4.67 | Br 36% | 1.36 | 1.12 | 1.13 | 1.21 |
| 135 | 4.73 | Br 41% | 1.77 | 1.66 | 1.16 | 1.53 |
| 136 | 4.78 | Br 49% | 1.72 | 0.64 | 0.84 | 1.06 |
| 137 | 4.81 | Br 50% | 1.00 | 1.11 | 0.84 | 0.98 |
| 138 | 4.87 | Br 36% | 1.07 | 1.59 | 1.04 | 1.23 |
| 139 | 4.89 | Br 41% | 0.50 | 1.23 | 1.08 | 0.93 |
| 140 | 4.92 | Br 36% | 1.74 | 1.72 | 0.87 | 1.44 |
| 141 | 4.97 | Br 40% | 1.65 | 1.63 | 0.46 | 1.25 |
| 142 | 5.00 | Na 38% | 1.67 | 1.54 | 0.94 | 1.38 |
| 143 | 5.00 | Na 44% | 1.45 | 1.77 | 0.52 | 1.24 |
| 144 | 5.12 | Br 61% | 1.41 | 1.32 | 1.11 | 1.28 |
| 145 | 5.16 | Br 32% | 0.78 | 1.03 | 0.19 | 0.67 |
| 146 | 5.21 | Br 33% | 1.28 | 0.72 | 0.29 | 0.76 |
| 147 | 5.34 | Na 63% | 1.87 | 0.76 | 1.04 | 1.22 |
| 148 | 5.37 | Na 30% | 1.05 | 1.16 | 0.17 | 0.80 |
| 149 | 5.41 | Br 33% | 1.27 | 0.94 | 1.05 | 1.09 |
| 150 | 5.48 | Br 35% | 1.36 | 1.28 | 0.41 | 1.02 |
| 151 | 5.54 | Na 61% | 1.15 | 1.05 | 2.67 | 1.62 |
| 152 | 5.66 | Na 55% | 1.47 | 1.25 | 1.34 | 1.35 |
| 153 | 5.69 | Li 27% | 0.77 | 1.24 | 0.27 | 0.76 |
| 154 | 5.81 | Li 49% | 0.34 | 1.80 | 0.85 | 1.00 |
| 155 | 5.92 | Li 39% | 0.77 | 1.80 | 0.45 | 1.01 |
| 156 | 6.01 | Na 35% | 1.02 | 1.42 | 1.11 | 1.18 |
| 157 | 6.05 | Na 27% | 0.47 | 0.92 | 0.37 | 0.59 |
| 158 | 6.17 | Na 51% | 0.15 | −0.11 | 2.27 | 0.77 |
| 159 | 6.18 | Li 45% | 0.53 | 0.35 | 1.41 | 0.76 |
| 160 | 6.28 | Na 32% | 0.99 | 1.31 | 1.21 | 1.17 |
| 161 | 6.36 | Li 71% | 0.97 | 1.03 | −0.60 | 0.47 |
| 162 | 6.42 | Li 63% | 0.18 | 0.56 | −0.22 | 0.17 |
| 163 | 6.94 | Cu 44% | 0.30 | 0.77 | 0.50 | 0.52 |
| 164 | 7.03 | Li 72% | 0.41 | 0.58 | 0.58 | 0.52 |
| 165 | 7.06 | Li 77% | 0.06 | 0.35 | 2.22 | 0.88 |
| 166 | 7.15 | Li 68% | 0.33 | 0.47 | 0.41 | 0.40 |
| 167 | 7.23 | Li 48% | 0.80 | 0.97 | 0.44 | 0.73 |
| 168 | 7.39 | Li 50% | 0.39 | 0.50 | 0.70 | 0.53 |
| 169 | 7.52 | Ga 42% | 0.31 | 0.42 | 0.67 | 0.47 |
| 170 | 8.01 | Li 87% | 1.37 | 0.59 | 1.55 | 1.17 |
| 171 | 8.13 | Li 92% | 2.65 | 0.52 | 0.69 | 1.29 |
| 172 | 8.24 | Cu 51% | 1.29 | 0.75 | 0.97 | 1.01 |
| 173 | 8.50 | Li 93% | 2.75 | 1.65 | 0.04 | 1.48 |
| 174 | 8.64 | Li 94% | 1.25 | 1.16 | 0.07 | 0.83 |
| 175 | 9.09 | Li 94% | 1.91 | 1.21 | −0.15 | 0.99 |
| 176 | 9.22 | Li 95% | 1.78 | 2.15 | 0.67 | 1.53 |
| 177 | 9.36 | Li 94% | 2.05 | 1.07 | 0.53 | 1.21 |
| 178 | 9.71 | Li 94% | 1.62 | 2.31 | 0.73 | 1.55 |
| 179 | 10.46 | Li 95% | 0.69 | 1.37 | 1.09 | 1.05 |
| 180 | 11.02 | Li 96% | 1.49 | 0.42 | 1.04 | 0.98 |

Over the whole mesh, with the branches numbered by frequency at each wave vector:

| Branch | Range (THz) | Mean γ | Its standard deviation | Heat capacity at 300 K (k) | Mostly |
| --- | --- | --- | --- | --- | --- |
| 1 | 0.11 to 0.67 | 1.39 | 0.71 | 0.999 | Br 62% |
| 2 | 0.13 to 0.73 | 1.16 | 0.46 | 0.999 | Br 62% |
| 3 | 0.24 to 0.80 | 1.45 | 0.55 | 0.999 | Br 59% |
| 4 | 0.68 to 0.82 | 1.24 | 0.47 | 0.999 | Br 57% |
| 5 | 0.77 to 0.86 | 1.13 | 0.46 | 0.999 | Br 55% |
| 6 | 0.83 to 0.90 | 1.15 | 0.33 | 0.998 | Br 54% |
| 7 | 0.86 to 0.93 | 1.03 | 0.35 | 0.998 | Br 54% |
| 8 | 0.90 to 0.99 | 0.91 | 0.37 | 0.998 | Br 53% |
| 9 | 0.94 to 1.02 | 0.75 | 0.32 | 0.998 | Br 53% |
| 10 | 0.95 to 1.05 | 0.77 | 0.26 | 0.998 | Br 53% |
| 11 | 1.01 to 1.08 | 0.71 | 0.32 | 0.998 | Br 52% |
| 12 | 1.04 to 1.11 | 0.63 | 0.28 | 0.998 | Br 53% |
| 13 | 1.06 to 1.13 | 0.76 | 0.26 | 0.997 | Br 54% |
| 14 | 1.09 to 1.15 | 0.73 | 0.27 | 0.997 | Br 54% |
| 15 | 1.10 to 1.19 | 0.70 | 0.24 | 0.997 | Br 52% |
| 16 | 1.14 to 1.21 | 0.78 | 0.24 | 0.997 | Br 52% |
| 17 | 1.16 to 1.23 | 0.79 | 0.24 | 0.997 | Br 52% |
| 18 | 1.18 to 1.25 | 0.77 | 0.21 | 0.997 | Br 51% |
| 19 | 1.20 to 1.27 | 0.79 | 0.26 | 0.997 | Br 52% |
| 20 | 1.23 to 1.30 | 0.75 | 0.28 | 0.997 | Br 52% |
| 21 | 1.27 to 1.32 | 0.80 | 0.24 | 0.996 | Br 53% |
| 22 | 1.29 to 1.34 | 0.88 | 0.25 | 0.996 | Br 53% |
| 23 | 1.31 to 1.36 | 0.87 | 0.21 | 0.996 | Br 54% |
| 24 | 1.34 to 1.38 | 0.86 | 0.18 | 0.996 | Br 54% |
| 25 | 1.36 to 1.40 | 0.90 | 0.20 | 0.996 | Br 54% |
| 26 | 1.37 to 1.42 | 0.88 | 0.17 | 0.996 | Br 56% |
| 27 | 1.40 to 1.44 | 0.89 | 0.18 | 0.996 | Br 57% |
| 28 | 1.42 to 1.46 | 0.89 | 0.18 | 0.996 | Br 57% |
| 29 | 1.45 to 1.49 | 0.94 | 0.15 | 0.995 | Br 57% |
| 30 | 1.47 to 1.51 | 0.98 | 0.16 | 0.995 | Br 57% |
| 31 | 1.49 to 1.53 | 0.98 | 0.18 | 0.995 | Br 58% |
| 32 | 1.51 to 1.55 | 0.97 | 0.17 | 0.995 | Br 57% |
| 33 | 1.54 to 1.57 | 0.99 | 0.16 | 0.995 | Br 57% |
| 34 | 1.55 to 1.59 | 1.00 | 0.16 | 0.995 | Br 58% |
| 35 | 1.57 to 1.62 | 1.03 | 0.17 | 0.995 | Br 59% |
| 36 | 1.60 to 1.64 | 1.06 | 0.17 | 0.994 | Br 60% |
| 37 | 1.62 to 1.66 | 1.04 | 0.19 | 0.994 | Br 60% |
| 38 | 1.65 to 1.68 | 1.04 | 0.18 | 0.994 | Br 61% |
| 39 | 1.67 to 1.70 | 1.02 | 0.18 | 0.994 | Br 62% |
| 40 | 1.68 to 1.73 | 1.02 | 0.19 | 0.994 | Br 62% |
| 41 | 1.70 to 1.75 | 1.06 | 0.18 | 0.994 | Br 63% |
| 42 | 1.73 to 1.77 | 1.09 | 0.17 | 0.994 | Br 62% |
| 43 | 1.75 to 1.80 | 1.04 | 0.17 | 0.993 | Br 63% |
| 44 | 1.77 to 1.82 | 1.03 | 0.17 | 0.993 | Br 63% |
| 45 | 1.79 to 1.83 | 1.03 | 0.16 | 0.993 | Br 64% |
| 46 | 1.82 to 1.87 | 1.09 | 0.14 | 0.993 | Br 64% |
| 47 | 1.83 to 1.88 | 1.10 | 0.12 | 0.993 | Br 65% |
| 48 | 1.85 to 1.91 | 1.08 | 0.13 | 0.992 | Br 65% |
| 49 | 1.88 to 1.93 | 1.08 | 0.13 | 0.992 | Br 65% |
| 50 | 1.90 to 1.95 | 1.10 | 0.14 | 0.992 | Br 66% |
| 51 | 1.92 to 1.97 | 1.13 | 0.13 | 0.992 | Br 67% |
| 52 | 1.95 to 1.99 | 1.13 | 0.15 | 0.992 | Br 67% |
| 53 | 1.97 to 2.02 | 1.19 | 0.15 | 0.992 | Br 69% |
| 54 | 1.99 to 2.04 | 1.22 | 0.17 | 0.991 | Br 70% |
| 55 | 2.01 to 2.06 | 1.19 | 0.14 | 0.991 | Br 71% |
| 56 | 2.04 to 2.08 | 1.17 | 0.16 | 0.991 | Br 71% |
| 57 | 2.06 to 2.10 | 1.22 | 0.18 | 0.991 | Br 72% |
| 58 | 2.09 to 2.13 | 1.18 | 0.16 | 0.991 | Br 72% |
| 59 | 2.11 to 2.14 | 1.18 | 0.13 | 0.990 | Br 71% |
| 60 | 2.12 to 2.17 | 1.19 | 0.15 | 0.990 | Br 71% |
| 61 | 2.15 to 2.20 | 1.20 | 0.14 | 0.990 | Br 71% |
| 62 | 2.18 to 2.24 | 1.17 | 0.13 | 0.990 | Br 70% |
| 63 | 2.20 to 2.25 | 1.15 | 0.14 | 0.990 | Br 71% |
| 64 | 2.22 to 2.27 | 1.16 | 0.14 | 0.989 | Br 71% |
| 65 | 2.24 to 2.29 | 1.22 | 0.12 | 0.989 | Br 71% |
| 66 | 2.26 to 2.32 | 1.24 | 0.12 | 0.989 | Br 71% |
| 67 | 2.28 to 2.34 | 1.23 | 0.15 | 0.989 | Br 71% |
| 68 | 2.31 to 2.37 | 1.24 | 0.15 | 0.988 | Br 70% |
| 69 | 2.33 to 2.39 | 1.23 | 0.16 | 0.988 | Br 70% |
| 70 | 2.36 to 2.41 | 1.25 | 0.15 | 0.988 | Br 70% |
| 71 | 2.39 to 2.44 | 1.19 | 0.14 | 0.988 | Br 70% |
| 72 | 2.41 to 2.47 | 1.20 | 0.11 | 0.987 | Br 70% |
| 73 | 2.44 to 2.49 | 1.17 | 0.13 | 0.987 | Br 69% |
| 74 | 2.46 to 2.52 | 1.16 | 0.11 | 0.987 | Br 73% |
| 75 | 2.49 to 2.55 | 1.18 | 0.14 | 0.987 | Br 71% |
| 76 | 2.52 to 2.58 | 1.17 | 0.11 | 0.986 | Br 72% |
| 77 | 2.54 to 2.60 | 1.19 | 0.13 | 0.986 | Br 72% |
| 78 | 2.58 to 2.64 | 1.19 | 0.13 | 0.986 | Br 72% |
| 79 | 2.61 to 2.66 | 1.21 | 0.11 | 0.985 | Br 74% |
| 80 | 2.64 to 2.70 | 1.19 | 0.10 | 0.985 | Br 74% |
| 81 | 2.68 to 2.73 | 1.18 | 0.10 | 0.985 | Br 74% |
| 82 | 2.70 to 2.77 | 1.16 | 0.12 | 0.984 | Br 74% |
| 83 | 2.74 to 2.82 | 1.09 | 0.11 | 0.984 | Br 75% |
| 84 | 2.78 to 2.84 | 1.09 | 0.13 | 0.983 | Br 75% |
| 85 | 2.83 to 2.88 | 1.12 | 0.13 | 0.983 | Br 74% |
| 86 | 2.85 to 2.92 | 1.18 | 0.18 | 0.982 | Br 72% |
| 87 | 2.89 to 2.95 | 1.42 | 0.28 | 0.982 | Br 67% |
| 88 | 2.92 to 2.98 | 1.39 | 0.26 | 0.982 | Br 65% |
| 89 | 2.96 to 3.01 | 1.45 | 0.19 | 0.981 | Br 65% |
| 90 | 2.99 to 3.05 | 1.26 | 0.17 | 0.981 | Br 69% |
| 91 | 3.03 to 3.08 | 1.24 | 0.12 | 0.980 | Br 68% |
| 92 | 3.05 to 3.12 | 1.26 | 0.10 | 0.980 | Br 66% |
| 93 | 3.09 to 3.14 | 1.30 | 0.10 | 0.980 | Br 64% |
| 94 | 3.11 to 3.18 | 1.15 | 0.10 | 0.979 | Br 67% |
| 95 | 3.13 to 3.20 | 1.13 | 0.10 | 0.979 | Br 66% |
| 96 | 3.17 to 3.24 | 1.17 | 0.10 | 0.978 | Br 67% |
| 97 | 3.21 to 3.28 | 1.16 | 0.09 | 0.978 | Br 69% |
| 98 | 3.26 to 3.34 | 1.15 | 0.08 | 0.977 | Br 72% |
| 99 | 3.30 to 3.37 | 1.14 | 0.08 | 0.977 | Br 71% |
| 100 | 3.34 to 3.41 | 1.13 | 0.11 | 0.976 | Br 71% |
| 101 | 3.38 to 3.46 | 1.20 | 0.11 | 0.975 | Br 70% |
| 102 | 3.44 to 3.50 | 1.52 | 0.23 | 0.975 | Br 59% |
| 103 | 3.48 to 3.52 | 1.42 | 0.22 | 0.974 | Br 54% |
| 104 | 3.51 to 3.56 | 1.44 | 0.18 | 0.974 | Br 56% |
| 105 | 3.54 to 3.61 | 1.34 | 0.20 | 0.973 | Br 58% |
| 106 | 3.59 to 3.66 | 1.31 | 0.17 | 0.972 | Br 57% |
| 107 | 3.64 to 3.69 | 1.26 | 0.22 | 0.972 | Br 55% |
| 108 | 3.66 to 3.72 | 1.21 | 0.18 | 0.971 | Br 57% |
| 109 | 3.71 to 3.77 | 1.16 | 0.12 | 0.971 | Br 62% |
| 110 | 3.75 to 3.82 | 1.27 | 0.10 | 0.970 | Br 59% |
| 111 | 3.79 to 3.86 | 1.37 | 0.12 | 0.969 | Br 57% |
| 112 | 3.84 to 3.89 | 1.46 | 0.18 | 0.969 | Br 50% |
| 113 | 3.88 to 3.93 | 1.27 | 0.09 | 0.968 | Br 50% |
| 114 | 3.94 to 4.00 | 1.39 | 0.11 | 0.967 | Br 49% |
| 115 | 3.98 to 4.03 | 1.36 | 0.14 | 0.966 | Br 47% |
| 116 | 4.02 to 4.06 | 1.41 | 0.16 | 0.966 | Br 43% |
| 117 | 4.05 to 4.10 | 1.37 | 0.18 | 0.965 | Br 45% |
| 118 | 4.11 to 4.18 | 1.65 | 0.12 | 0.964 | Na 42% |
| 119 | 4.15 to 4.20 | 1.58 | 0.13 | 0.964 | Na 40% |
| 120 | 4.19 to 4.24 | 1.60 | 0.19 | 0.963 | Na 42% |
| 121 | 4.22 to 4.26 | 1.61 | 0.19 | 0.962 | Br 41% |
| 122 | 4.25 to 4.33 | 1.62 | 0.13 | 0.962 | Br 43% |
| 123 | 4.29 to 4.34 | 1.49 | 0.17 | 0.961 | Br 43% |
| 124 | 4.32 to 4.39 | 1.57 | 0.16 | 0.961 | Br 41% |
| 125 | 4.35 to 4.41 | 1.46 | 0.16 | 0.960 | Br 47% |
| 126 | 4.39 to 4.43 | 1.39 | 0.15 | 0.960 | Br 50% |
| 127 | 4.41 to 4.46 | 1.32 | 0.14 | 0.959 | Br 47% |
| 128 | 4.44 to 4.49 | 1.28 | 0.16 | 0.959 | Br 46% |
| 129 | 4.46 to 4.52 | 1.33 | 0.16 | 0.958 | Br 42% |
| 130 | 4.50 to 4.56 | 1.38 | 0.12 | 0.957 | Br 42% |
| 131 | 4.54 to 4.61 | 1.43 | 0.16 | 0.957 | Br 40% |
| 132 | 4.58 to 4.63 | 1.35 | 0.18 | 0.956 | Br 44% |
| 133 | 4.63 to 4.67 | 1.22 | 0.13 | 0.955 | Br 51% |
| 134 | 4.65 to 4.71 | 1.28 | 0.18 | 0.955 | Br 45% |
| 135 | 4.67 to 4.75 | 1.22 | 0.13 | 0.954 | Br 45% |
| 136 | 4.74 to 4.80 | 1.21 | 0.09 | 0.953 | Br 45% |
| 137 | 4.77 to 4.84 | 1.05 | 0.07 | 0.952 | Br 49% |
| 138 | 4.82 to 4.88 | 1.07 | 0.08 | 0.951 | Br 42% |
| 139 | 4.85 to 4.92 | 1.18 | 0.10 | 0.951 | Br 40% |
| 140 | 4.90 to 4.96 | 1.30 | 0.10 | 0.950 | Na 42% |
| 141 | 4.95 to 5.02 | 1.12 | 0.11 | 0.949 | Br 37% |
| 142 | 4.99 to 5.06 | 1.25 | 0.13 | 0.948 | Br 41% |
| 143 | 5.01 to 5.10 | 1.25 | 0.07 | 0.947 | Br 41% |
| 144 | 5.10 to 5.19 | 1.02 | 0.17 | 0.946 | Br 43% |
| 145 | 5.17 to 5.25 | 0.98 | 0.11 | 0.944 | Br 37% |
| 146 | 5.22 to 5.32 | 1.02 | 0.11 | 0.943 | Na 34% |
| 147 | 5.33 to 5.36 | 1.14 | 0.07 | 0.941 | Na 52% |
| 148 | 5.36 to 5.42 | 1.09 | 0.10 | 0.940 | Na 41% |
| 149 | 5.41 to 5.47 | 1.13 | 0.11 | 0.939 | Na 32% |
| 150 | 5.47 to 5.55 | 1.13 | 0.11 | 0.938 | Br 33% |
| 151 | 5.55 to 5.61 | 1.48 | 0.10 | 0.936 | Na 51% |
| 152 | 5.62 to 5.69 | 1.21 | 0.20 | 0.935 | Na 46% |
| 153 | 5.69 to 5.80 | 0.77 | 0.11 | 0.933 | Li 30% |
| 154 | 5.82 to 5.92 | 0.78 | 0.14 | 0.930 | Li 34% |
| 155 | 5.87 to 5.98 | 1.07 | 0.18 | 0.928 | Li 40% |
| 156 | 6.00 to 6.07 | 0.87 | 0.26 | 0.926 | Na 31% |
| 157 | 6.03 to 6.12 | 0.67 | 0.15 | 0.925 | Na 27% |
| 158 | 6.15 to 6.20 | 1.00 | 0.33 | 0.923 | Na 53% |
| 159 | 6.18 to 6.28 | 0.64 | 0.32 | 0.921 | Li 40% |
| 160 | 6.27 to 6.38 | 0.97 | 0.21 | 0.919 | Li 36% |
| 161 | 6.35 to 6.48 | 0.70 | 0.20 | 0.917 | Li 60% |
| 162 | 6.43 to 6.76 | 0.23 | 0.13 | 0.913 | Li 58% |
| 163 | 6.90 to 6.98 | 0.51 | 0.04 | 0.904 | Cu 40% |
| 164 | 7.00 to 7.07 | 0.74 | 0.08 | 0.901 | Li 68% |
| 165 | 7.06 to 7.14 | 0.72 | 0.09 | 0.899 | Li 73% |
| 166 | 7.11 to 7.21 | 0.54 | 0.12 | 0.897 | Li 62% |
| 167 | 7.21 to 7.32 | 0.61 | 0.06 | 0.895 | Li 50% |
| 168 | 7.39 to 7.52 | 0.42 | 0.15 | 0.889 | Ga 40% |
| 169 | 7.52 to 7.65 | 0.63 | 0.12 | 0.886 | Li 54% |
| 170 | 7.92 to 8.15 | 1.17 | 0.06 | 0.873 | Li 89% |
| 171 | 8.13 to 8.25 | 1.16 | 0.08 | 0.868 | Li 60% |
| 172 | 8.24 to 8.43 | 1.05 | 0.06 | 0.866 | Li 36% |
| 173 | 8.51 to 8.66 | 0.96 | 0.30 | 0.856 | Li 93% |
| 174 | 8.64 to 8.73 | 1.22 | 0.19 | 0.853 | Li 92% |
| 175 | 9.02 to 9.17 | 1.06 | 0.06 | 0.842 | Li 94% |
| 176 | 9.22 to 9.45 | 1.62 | 0.08 | 0.834 | Li 95% |
| 177 | 9.37 to 9.58 | 1.17 | 0.09 | 0.829 | Li 94% |
| 178 | 9.55 to 9.77 | 1.50 | 0.13 | 0.822 | Li 94% |
| 179 | 10.46 to 10.60 | 1.07 | 0.01 | 0.795 | Li 95% |
| 180 | 11.00 to 11.12 | 0.98 | 0.01 | 0.776 | Li 96% |

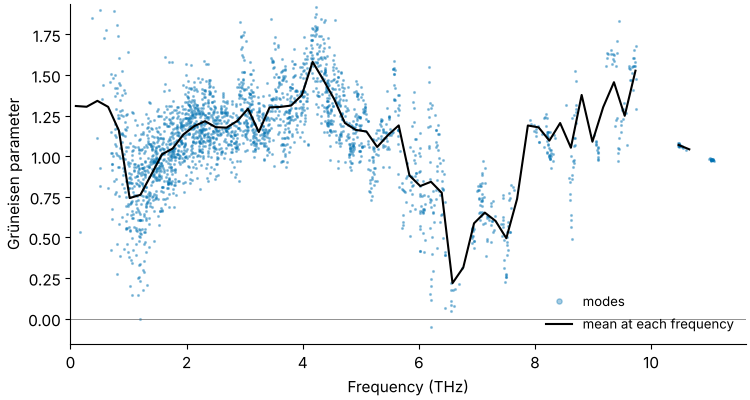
The volume Grüneisen parameters of 2,500 modes of F1 picked at random from the mesh, of which 8 lie outside the plot. A positive one softens as the crystal swells. Modes with a negative one hold 0.1% of the heat capacity at 300 K.

#### Expansion to first order

Warming at a fixed cell builds up a thermal pressure, positive in compression, whose slope with temperature is Σ c·γᵢ/V over the modes, where c is a mode's heat capacity. Letting the cell yield turns that into α = S·Σ c·γ/V. At 300 K, Cv = 2.8935 k per atom and V = 24.849 Å³ per atom, so Cv/V = 1.6077 MPa/K.

| Direction | γ, weighted by heat capacity | Thermal pressure's slope (MPa/K) | α (10⁻⁶/K) |
| --- | --- | --- | --- |
| xx | 1.132 | 1.820 | 24.26 |
| yy | 1.125 | 1.809 | 27.60 |
| zz | 1.096 | 1.761 | 38.19 |
| yz | 0.055 | 0.089 | 1.33 |
| xz | −0.002 | −0.002 | −1.36 |
| xy | 0.025 | 0.040 | −9.98 |

The first three add up to a volume coefficient of 90.0×10⁻⁶/K, and the shears are engineering strains. The tensor's principal values are 20.7, 31.1, 38.3×10⁻⁶/K. Zero-point motion alone swells the static cell by 0.77% in volume. The heat capacity at constant pressure adds T·V·α·C·α, which is 0.0870 k per atom at 300 K.

| T (K) | γ = αBV/Cv | α along a (10⁻⁶/K) | along b | along c | α volume | Volume over the static one (%) | Cp (J/(K mol of atoms)) |
| --- | --- | --- | --- | --- | --- | --- | --- |
| 30 | 1.097 | 3.48 | 7.22 | 15.24 | 26.55 | 0.799 | 7.148 |
| 40 | 1.111 | 6.43 | 11.37 | 19.55 | 37.70 | 0.831 | 10.029 |
| 50 | 1.119 | 9.19 | 14.96 | 22.82 | 47.06 | 0.874 | 12.440 |
| 75 | 1.123 | 14.45 | 21.23 | 28.01 | 63.39 | 1.014 | 16.748 |
| 100 | 1.119 | 17.75 | 24.76 | 30.76 | 72.92 | 1.185 | 19.386 |
| 125 | 1.115 | 19.85 | 26.82 | 32.30 | 78.71 | 1.375 | 21.062 |
| 150 | 1.111 | 21.25 | 28.10 | 33.22 | 82.42 | 1.577 | 22.176 |
| 200 | 1.108 | 22.89 | 29.51 | 34.19 | 86.63 | 2.001 | 23.519 |
| 250 | 1.105 | 23.75 | 30.22 | 34.67 | 88.80 | 2.440 | 24.283 |
| 300 | 1.104 | 24.26 | 30.62 | 34.93 | 90.05 | 2.888 | 24.781 |
| 350 | 1.103 | 24.58 | 30.87 | 35.09 | 90.83 | 3.340 | 25.142 |
| 400 | 1.103 | 24.79 | 31.03 | 35.19 | 91.34 | 3.795 | 25.426 |
| 450 | 1.102 | 24.94 | 31.15 | 35.27 | 91.70 | 4.253 | 25.664 |
| 500 | 1.102 | 25.04 | 31.23 | 35.32 | 91.96 | 4.712 | 25.871 |
| 600 | 1.102 | 25.18 | 31.34 | 35.38 | 92.31 | 5.634 | 26.234 |

Under 30 K the mesh is too coarse for the few modes that count. By 700 K the strain from warming has passed 1.7% in the mean or 3% in one direction, and a theory of first order gives no value.

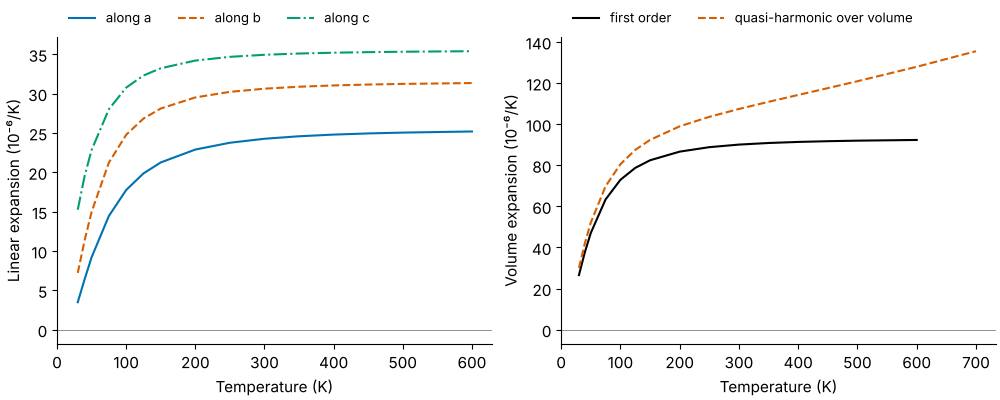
The coefficients of thermal expansion of F1, along the conventional cell's axes to first order (left) and of its volume (right). The first-order curves end before the strain from warming passes 1.7% in the mean or 3% in one direction. The quasi-harmonic curve ends where its least free energy leaves the volumes in the fit, or at 1,000 K.

#### The quasi-harmonic approximation over volume

At each of these volumes the cell's shape and the atoms were relaxed in the static potential, and the phonons were calculated again. Energies are in meV per atom, the static one being measured from the static minimum.

| Change (%) | Volume (Å³/atom) | Static energy | Static pressure (GPa) | Lowest mode (THz) | Mean (THz) | Phonons' free energy at 0 K | 300 K | 600 K | 900 K | In the fit |
| --- | --- | --- | --- | --- | --- | --- | --- | --- | --- | --- |
| −3.5 | 23.979 | 2.04 | 0.780 | 0.12 | 3.705 | 22.98 | −54.13 | −218.10 | −422.14 | yes |
| −2.0 | 24.352 | 0.64 | 0.424 | 0.12 | 3.639 | 22.58 | −55.67 | −221.09 | −426.61 | yes |
| −1.0 | 24.601 | 0.16 | 0.205 | 0.12 | 3.599 | 22.33 | −56.56 | −222.84 | −429.21 | yes |
| 0.0 | 24.849 | 0.00 | 0.000 | 0.11 | 3.562 | 22.09 | −57.42 | −224.51 | −431.71 | yes |
| 1.0 | 25.097 | 0.15 | −0.189 | 0.11 | 3.523 | 21.86 | −58.34 | −226.30 | −434.38 | yes |
| 2.0 | 25.346 | 0.58 | −0.364 | 0.10 | 3.483 | 21.61 | −59.36 | −228.30 | −437.37 | yes |
| 3.5 | 25.719 | 1.71 | −0.602 | 0.10 | 3.435 | 21.31 | −60.53 | −230.58 | −440.77 | yes |
| 5.0 | 26.091 | 3.36 | −0.815 | 0.09 | 3.387 | 21.01 | −61.78 | −233.04 | −444.45 | yes |
| 7.0 | 26.588 | 6.28 | −1.059 | 0.08 | 3.326 | 20.63 | −63.58 | −236.57 | −449.73 | yes |
| 9.5 | 27.210 | 10.89 | −1.303 | 0.06 | 3.265 | 20.25 | −65.59 | −240.55 | −455.68 | yes |

The static energy is fitted by a third-order Birch–Murnaghan curve, which gives the calculated pressures within 0.01 GPa, and the phonons' free energy by a parabola, which misses it at 300 K by at most 0.106 meV per atom. Their sum F is least at the equilibrium volume. There B = V·∂²F/∂V², α = (∂s/∂V)/B with s the entropy, and Cp = Cv + T·V·B·α².

| T (K) | Volume (Å³/atom) | B (GPa) | α volume (10⁻⁶/K) | The same to first order | Cp (J/(K mol of atoms)) |
| --- | --- | --- | --- | --- | --- |
| 0 | 25.0437 | 19.3 | 0.0 | 0.0 | 0.000 |
| 50 | 25.0728 | 19.0 | 52.1 | 47.1 | 12.567 |
| 75 | 25.1115 | 18.8 | 69.8 | 63.4 | 16.882 |
| 100 | 25.1592 | 18.6 | 80.5 | 72.9 | 19.521 |
| 125 | 25.2125 | 18.3 | 87.5 | 78.7 | 21.197 |
| 150 | 25.2690 | 18.1 | 92.3 | 82.4 | 22.314 |
| 200 | 25.3910 | 17.5 | 98.9 | 86.6 | 23.671 |
| 250 | 25.5194 | 17.0 | 103.6 | 88.8 | 24.460 |
| 300 | 25.6542 | 16.5 | 107.4 | 90.0 | 24.993 |
| 350 | 25.7948 | 16.0 | 110.9 | 90.8 | 25.399 |
| 400 | 25.9401 | 15.5 | 114.2 | 91.3 | 25.738 |
| 450 | 26.0911 | 15.0 | 117.5 | 91.7 | 26.041 |
| 500 | 26.2470 | 14.5 | 120.9 | 92.0 | 26.323 |
| 600 | 26.5757 | 13.6 | 127.9 | 92.3 | 26.868 |
| 700 | 26.9278 | 12.6 | 135.5 | none | 27.419 |

By 800 K the least free energy has left the volumes in the fit, and no value is given.

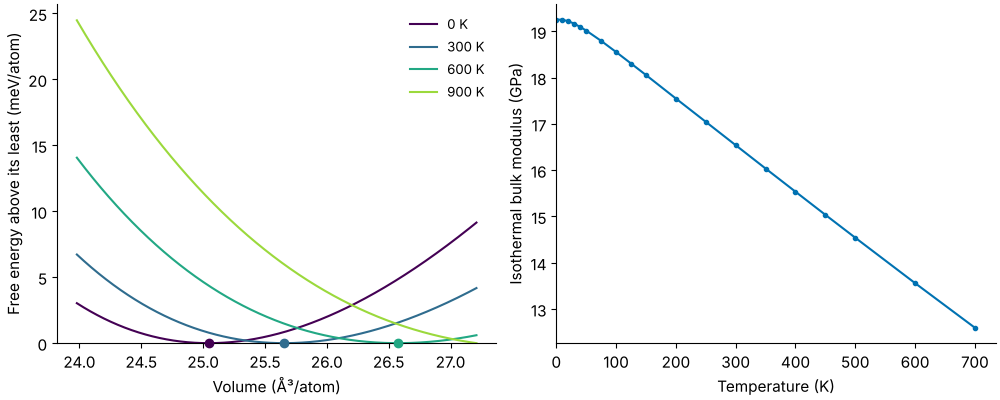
The fitted quasi-harmonic free energy of F1 against volume, each curve measured from its own lowest value, with a dot on each minimum that lies inside the range (left). The bulk modulus is the curvature at the minimum (right).

#### Error bars

The first-order calculation was repeated with a supercell of 720 atoms, a mesh of 6×4×4 and strains of ±1.0%. Its lowest mode is 0.17 THz. At 300 K the two runs give the following.

| Run | α along a (10⁻⁶/K) | along b | along c | α volume | γ = αBV/Cv | Static B (GPa) | Cp (J/(K mol of atoms)) | Entropy (J/(K mol of atoms)) |
| --- | --- | --- | --- | --- | --- | --- | --- | --- |
| Main | 24.26 | 30.62 | 34.93 | 90.05 | 1.10 | 19.71 | 24.78 | 44.33 |
| Repeated | 22.17 | 31.30 | 37.45 | 92.52 | 1.13 | 19.70 | 24.82 | 44.33 |

The fit over volume was repeated without an outer volume.

| Fit | B (GPa) | α volume (10⁻⁶/K) |
| --- | --- | --- |
| All volumes | 16.54 | 107.38 |
| Without the smallest | 16.36 | 108.00 |
| Without the largest | 16.70 | 105.88 |

| Value | Source | Arithmetic | Change |
| --- | --- | --- | --- |
| Volume expansion, first order (10⁻⁶/K) | supercell, mesh and strain | 92.52 − 90.05 | 2.47 |
| Volume expansion, first order (10⁻⁶/K) | the two theories | 107.38 − 90.05 | 17.33 |
| Volume expansion, quasi-harmonic over volume (10⁻⁶/K) | the two theories | 90.05 − 107.38 | −17.33 |
| Volume expansion, quasi-harmonic over volume (10⁻⁶/K) | the fit's range | 105.88 − 107.38 | −1.50 |
| Grüneisen parameter, αBV/Cv | supercell, mesh and strain | 1.13 − 1.10 | 0.03 |
| Grüneisen parameter, αBV/Cv | the two theories | 17.33 × 0.0123, which is BV/Cv in 10⁶ K | 0.21 |
| Cp (J/(K mol of atoms)) | supercell, mesh and strain | 24.82 − 24.78 | 0.04 |
| Cp (J/(K mol of atoms)) | the expansion's bar | 2 × 17.51/90.05 × 0.72, which is Cp − Cv | 0.28 |
| Vibrational entropy (J/(K mol of atoms)) | supercell, mesh and strain | 44.33 − 44.33 | 0.00 |
| Static bulk modulus (GPa) | supercell, mesh and strain | 19.70 − 19.71 | −0.01 |
| Bulk modulus, quasi-harmonic over volume (GPa) | the fit's range | 16.36 − 16.54 | −0.18 |

A value's bar is the root of the sum of the squares of its changes, and at least one in the last place that is printed.

### The polymorph's values

| At 300 K | Value | Error bar | The bar covers |
| --- | --- | --- | --- |
| Volume expansion, first order (10⁻⁶/K) | 90.0 | ±17.5 | supercell, mesh and strain; the two theories |
| Volume expansion, quasi-harmonic over volume (10⁻⁶/K) | 107.4 | ±17.4 | the two theories; the fit's range |
| Grüneisen parameter, αBV/Cv | 1.10 | ±0.21 | supercell, mesh and strain; the two theories |
| Cp (J/(K mol of atoms)) | 24.78 | ±0.28 | supercell, mesh and strain; the expansion's bar |
| Vibrational entropy (J/(K mol of atoms)) | 44.33 | ±0.01 | supercell, mesh and strain |
| Static bulk modulus (GPa) | 19.7 | ±0.1 | supercell, mesh and strain |
| Bulk modulus, quasi-harmonic over volume (GPa) | 16.5 | ±0.2 | the fit's range |
| Cp (J/(g K)) | 0.410 | ±0.005 | supercell, mesh and strain; the expansion's bar |
| Debye temperature of the hot limit, from the mean square frequency (K) | 260 | not calculated | nothing |

The linear expansion of F1 at 300 K, to first order and in 10⁻⁶/K, is:

| Run | Along a | Along b | Along c | Least principal value | Middle | Greatest |
| --- | --- | --- | --- | --- | --- | --- |
| Main | 24.3 | 30.6 | 34.9 | 20.7 | 31.1 | 38.3 |
| Repeated with other settings | 22.2 | 31.3 | 37.4 | 16.6 | 31.9 | 44.1 |

As a test, six supercells were drawn from the harmonic phonons' own distribution of displacements, with zero-point motion. This is the rms force that the harmonic constants miss in them, as a share of the whole, at the first of 100, 300 and 600 K where it passes 40%. The test's supercell is smaller than the phonons', and has harmonic constants of its own. A large share need not shift an element's mean frequency much.

| T (K) | All atoms of F1 | Li | Na | Cu | Ga | Br |
| --- | --- | --- | --- | --- | --- | --- |
| 300 | 48% | 53% | 48% | 56% | 44% | 45% |

No bar covers anharmonicity beyond the quasi-harmonic level or the functional's error. For these phonons DFT's structure of F1 was relaxed afresh in the learned potential, which changed it by 1.3% in volume and up to 0.50 Å in an atom's place. The phonons are those of the result, which can differ from the search's structure too. In F1 48% of the rms force at 300 K isn't harmonic, so its values at that temperature and above are rough. No separate long-range electric term is added to the phonons, so the splitting of longitudinal from transverse optical modes is missing at Γ and rough near it. Values above room temperature assume that the phase survives.

## Thermal conductivity of the lattice of polymorph F1

The phonons here are calculated in the learned interatomic potential that was used for the structure search.

Phonons carry heat in two ways. Each mode travels as a particle until it is scattered, which gives κ = Σ c·v·v·τ/V from its heat capacity c, group velocity v and lifetime τ. Where branches lie closer together than their widths, heat also passes between them like a wave. That second part, the coherence, comes from the terms of the Green–Kubo formula that join two different branches at one wave vector, each weighted by a Lorentzian of their difference in frequency with the sum of their widths. It is negligible in simple crystals, but its share grows with temperature, and it can dominate in large or soft cells. Both need the modes' widths, and so the cubic part of the energy.

Polymorph F1 is an ensemble of orderings, and the values are those of ordering F1-1 (P1, 60 atoms) alone. It stands for 72% of the weight at 300 K, which is its own and that of any other orderings that weren't calculated and are assigned to it. It is periodic, so disorder among the sites isn't included.

### Polymorph F1

The structure (60 atoms in the primitive cell) is at rest in the potential, and its harmonic constants come from a supercell of 1680 atoms.

#### How anharmonic it is

Six supercells were drawn at each temperature from the harmonic phonons' own distribution of displacements, with zero-point motion and without modes under 0.3 THz. The measure is the rms of the force that the harmonic constants miss, over the rms of the whole force. The test's supercell is smaller than the phonons', and has harmonic constants of its own. Perturbation theory is taken here to be rough where that passes 0.4.

| T (K) | All atoms | Li | Na | Cu | Ga | Br |
| --- | --- | --- | --- | --- | --- | --- |
| 100 | 0.308 | 0.380 | 0.249 | 0.357 | 0.228 | 0.301 |
| 300 | 0.477 | 0.531 | 0.483 | 0.562 | 0.436 | 0.448 |
| 600 | 0.708 | 0.723 | 0.774 | 0.755 | 0.628 | 0.687 |

#### Third-order force constants

Each atom of the primitive cell was moved by ±0.03 Å along each axis, together with each atom within 6.22 Å of it, in a supercell of 180 atoms. That took 80,424 supercells. From the force F on a third atom, Φ = −[F(+,+) − F(+,−) − F(−,+) + F(−,−)]/(4h²), where h is the step. The constants were kept for the 40,110 ordered sets of three atoms, the first in the primitive cell, that all lie within that range of one another. They should not depend on the order of the three, and averaging over the orders changed them by 2.38%. They should also sum to zero over any one atom, since moving the whole crystal costs nothing. The cut-off breaks that rule slightly, and restoring it changed them by 1.56%.

#### Widths

A mode decays into two others, or merges with one, at a rate given by the golden rule, and its width is that rate over 2π. The sum runs over a mesh of 64 wave vectors, of which 36 are distinct, with tetrahedra for the conservation of energy. Natural isotopes add a width that doesn't depend on temperature. Widths here are full widths in THz, and a lifetime is τ = 1/(2π × width). These are the optical modes at Γ. The rule fails for a mode that is wider than its frequency, and overstates the isotopes' width in a flat branch. No separate long-range electric term is added to the phonons, so the splitting of longitudinal from transverse optical modes is missing at Γ and rough near it.

| Mode | THz | Width at 100 K | 300 K | 600 K | From isotopes | Lifetime at 300 K (ps) |
| --- | --- | --- | --- | --- | --- | --- |
| 4 | 0.80 | 0.0347 | 0.1151 | 0.2328 | 0.0001 | 1.38 |
| 5 | 0.83 | 0.0427 | 0.1416 | 0.2862 | 0.0000 | 1.12 |
| 6 | 0.86 | 0.0282 | 0.0956 | 0.1938 | 0.0001 | 1.66 |
| 7 | 0.88 | 0.0297 | 0.0973 | 0.1964 | 0.0000 | 1.64 |
| 8 | 0.98 | 0.0422 | 0.1419 | 0.2871 | 0.0002 | 1.12 |
| 9 | 1.01 | 0.0244 | 0.0829 | 0.1681 | 0.0002 | 1.92 |
| 10 | 1.02 | 0.0245 | 0.0845 | 0.1718 | 0.0001 | 1.88 |
| 11 | 1.08 | 0.0248 | 0.0849 | 0.1724 | 0.0002 | 1.87 |
| 12 | 1.11 | 0.0230 | 0.0782 | 0.1584 | 0.0002 | 2.03 |
| 13 | 1.13 | 0.0378 | 0.1350 | 0.2755 | 0.0001 | 1.18 |
| 14 | 1.15 | 0.0409 | 0.1428 | 0.2903 | 0.0001 | 1.11 |
| 15 | 1.17 | 0.0384 | 0.1263 | 0.2550 | 0.0003 | 1.26 |
| 16 | 1.20 | 0.0406 | 0.1399 | 0.2842 | 0.0003 | 1.14 |
| 17 | 1.23 | 0.0307 | 0.1030 | 0.2085 | 0.0002 | 1.54 |
| 18 | 1.24 | 0.0313 | 0.1064 | 0.2157 | 0.0002 | 1.49 |
| 19 | 1.26 | 0.0275 | 0.0944 | 0.1916 | 0.0001 | 1.68 |
| 20 | 1.29 | 0.0260 | 0.0887 | 0.1798 | 0.0001 | 1.79 |
| 21 | 1.29 | 0.0267 | 0.0916 | 0.1859 | 0.0002 | 1.73 |
| 22 | 1.33 | 0.0333 | 0.1161 | 0.2362 | 0.0002 | 1.37 |
| 23 | 1.35 | 0.0292 | 0.0979 | 0.1981 | 0.0002 | 1.62 |
| 24 | 1.37 | 0.0305 | 0.1018 | 0.2060 | 0.0002 | 1.56 |
| 25 | 1.38 | 0.0410 | 0.1386 | 0.2807 | 0.0004 | 1.14 |
| 26 | 1.41 | 0.0325 | 0.1123 | 0.2280 | 0.0002 | 1.41 |
| 27 | 1.41 | 0.0316 | 0.1089 | 0.2210 | 0.0002 | 1.46 |
| 28 | 1.42 | 0.0353 | 0.1199 | 0.2434 | 0.0004 | 1.32 |
| 29 | 1.45 | 0.0307 | 0.1059 | 0.2151 | 0.0000 | 1.50 |
| 30 | 1.48 | 0.0385 | 0.1298 | 0.2629 | 0.0003 | 1.22 |
| 31 | 1.51 | 0.0334 | 0.1148 | 0.2330 | 0.0007 | 1.38 |
| 32 | 1.54 | 0.0392 | 0.1322 | 0.2678 | 0.0001 | 1.20 |
| 33 | 1.55 | 0.0298 | 0.1047 | 0.2132 | 0.0004 | 1.51 |
| 34 | 1.56 | 0.0397 | 0.1357 | 0.2752 | 0.0006 | 1.17 |
| 35 | 1.57 | 0.0468 | 0.1594 | 0.3232 | 0.0003 | 0.997 |
| 36 | 1.60 | 0.0366 | 0.1226 | 0.2481 | 0.0004 | 1.29 |
| 37 | 1.63 | 0.0393 | 0.1315 | 0.2661 | 0.0001 | 1.21 |
| 38 | 1.66 | 0.0439 | 0.1488 | 0.3017 | 0.0007 | 1.06 |
| 39 | 1.67 | 0.0334 | 0.1128 | 0.2286 | 0.0002 | 1.41 |
| 40 | 1.71 | 0.0439 | 0.1522 | 0.3092 | 0.0004 | 1.04 |
| 41 | 1.73 | 0.0421 | 0.1397 | 0.2825 | 0.0005 | 1.13 |
| 42 | 1.74 | 0.0473 | 0.1587 | 0.3213 | 0.0005 | 1.00 |
| 43 | 1.78 | 0.0622 | 0.2041 | 0.4121 | 0.0002 | 0.779 |
| 44 | 1.80 | 0.0510 | 0.1710 | 0.3461 | 0.0003 | 0.929 |
| 45 | 1.80 | 0.0420 | 0.1420 | 0.2877 | 0.0002 | 1.12 |
| 46 | 1.85 | 0.0581 | 0.1901 | 0.3837 | 0.0003 | 0.836 |
| 47 | 1.86 | 0.0485 | 0.1612 | 0.3259 | 0.0007 | 0.983 |
| 48 | 1.88 | 0.0492 | 0.1609 | 0.3249 | 0.0005 | 0.986 |
| 49 | 1.90 | 0.0530 | 0.1767 | 0.3574 | 0.0004 | 0.899 |
| 50 | 1.92 | 0.0508 | 0.1685 | 0.3408 | 0.0004 | 0.942 |
| 51 | 1.94 | 0.0485 | 0.1605 | 0.3244 | 0.0007 | 0.988 |
| 52 | 1.95 | 0.0560 | 0.1839 | 0.3716 | 0.0004 | 0.863 |
| 53 | 1.99 | 0.0560 | 0.1852 | 0.3744 | 0.0009 | 0.855 |
| 54 | 2.02 | 0.0721 | 0.2360 | 0.4766 | 0.0013 | 0.671 |
| 55 | 2.04 | 0.0530 | 0.1738 | 0.3511 | 0.0004 | 0.914 |
| 56 | 2.05 | 0.0686 | 0.2267 | 0.4582 | 0.0002 | 0.701 |
| 57 | 2.07 | 0.0657 | 0.2105 | 0.4239 | 0.0003 | 0.755 |
| 58 | 2.09 | 0.0505 | 0.1665 | 0.3364 | 0.0009 | 0.951 |
| 59 | 2.13 | 0.0602 | 0.1997 | 0.4040 | 0.0009 | 0.793 |
| 60 | 2.14 | 0.0685 | 0.2230 | 0.4500 | 0.0004 | 0.712 |
| 61 | 2.16 | 0.0505 | 0.1653 | 0.3338 | 0.0000 | 0.962 |
| 62 | 2.18 | 0.0733 | 0.2403 | 0.4856 | 0.0004 | 0.661 |
| 63 | 2.22 | 0.0739 | 0.2426 | 0.4900 | 0.0004 | 0.655 |
| 64 | 2.23 | 0.0649 | 0.2125 | 0.4289 | 0.0005 | 0.747 |
| 65 | 2.26 | 0.0712 | 0.2315 | 0.4670 | 0.0007 | 0.686 |
| 66 | 2.28 | 0.0573 | 0.1908 | 0.3865 | 0.0006 | 0.832 |
| 67 | 2.31 | 0.1092 | 0.3511 | 0.7074 | 0.0005 | 0.453 |
| 68 | 2.33 | 0.0635 | 0.2034 | 0.4097 | 0.0004 | 0.781 |
| 69 | 2.37 | 0.1130 | 0.3677 | 0.7417 | 0.0010 | 0.432 |
| 70 | 2.39 | 0.0777 | 0.2502 | 0.5043 | 0.0012 | 0.633 |
| 71 | 2.40 | 0.0537 | 0.1772 | 0.3585 | 0.0005 | 0.896 |
| 72 | 2.44 | 0.0978 | 0.3158 | 0.6367 | 0.0008 | 0.503 |
| 73 | 2.49 | 0.0772 | 0.2465 | 0.4966 | 0.0007 | 0.644 |
| 74 | 2.51 | 0.0809 | 0.2592 | 0.5224 | 0.0008 | 0.612 |
| 75 | 2.52 | 0.0621 | 0.2043 | 0.4127 | 0.0007 | 0.777 |
| 76 | 2.54 | 0.0759 | 0.2409 | 0.4852 | 0.0010 | 0.658 |
| 77 | 2.56 | 0.0860 | 0.2731 | 0.5498 | 0.0008 | 0.581 |
| 78 | 2.63 | 0.0640 | 0.2028 | 0.4082 | 0.0005 | 0.783 |
| 79 | 2.64 | 0.1097 | 0.3515 | 0.7083 | 0.0005 | 0.452 |
| 80 | 2.66 | 0.0745 | 0.2377 | 0.4788 | 0.0007 | 0.668 |
| 81 | 2.70 | 0.0649 | 0.2051 | 0.4127 | 0.0013 | 0.771 |
| 82 | 2.75 | 0.0943 | 0.2986 | 0.6009 | 0.0009 | 0.531 |
| 83 | 2.80 | 0.0947 | 0.2967 | 0.5967 | 0.0005 | 0.535 |
| 84 | 2.84 | 0.0828 | 0.2603 | 0.5237 | 0.0004 | 0.611 |
| 85 | 2.88 | 0.1258 | 0.4077 | 0.8223 | 0.0012 | 0.389 |
| 86 | 2.89 | 0.1201 | 0.3706 | 0.7438 | 0.0015 | 0.428 |
| 87 | 2.92 | 0.1760 | 0.5589 | 1.1249 | 0.0009 | 0.284 |
| 88 | 2.97 | 0.0913 | 0.2946 | 0.5946 | 0.0005 | 0.539 |
| 89 | 2.98 | 0.1622 | 0.5145 | 1.0357 | 0.0009 | 0.309 |
| 90 | 3.02 | 0.1006 | 0.3190 | 0.6421 | 0.0012 | 0.497 |
| 91 | 3.05 | 0.1362 | 0.4268 | 0.8580 | 0.0017 | 0.371 |
| 92 | 3.07 | 0.1190 | 0.3750 | 0.7545 | 0.0004 | 0.424 |
| 93 | 3.12 | 0.1348 | 0.4228 | 0.8501 | 0.0015 | 0.375 |
| 94 | 3.15 | 0.1365 | 0.4254 | 0.8548 | 0.0024 | 0.372 |
| 95 | 3.17 | 0.1344 | 0.4261 | 0.8576 | 0.0018 | 0.372 |
| 96 | 3.17 | 0.1335 | 0.4214 | 0.8478 | 0.0011 | 0.377 |
| 97 | 3.21 | 0.1838 | 0.5770 | 1.1601 | 0.0016 | 0.275 |
| 98 | 3.27 | 0.1319 | 0.4127 | 0.8295 | 0.0002 | 0.386 |
| 99 | 3.30 | 0.1677 | 0.5253 | 1.0562 | 0.0006 | 0.303 |
| 100 | 3.36 | 0.1679 | 0.5262 | 1.0580 | 0.0009 | 0.302 |
| 101 | 3.40 | 0.1976 | 0.6261 | 1.2601 | 0.0011 | 0.254 |
| 102 | 3.46 | 0.2107 | 0.6510 | 1.3067 | 0.0019 | 0.244 |
| 103 | 3.49 | 0.2219 | 0.6903 | 1.3866 | 0.0015 | 0.230 |
| 104 | 3.52 | 0.2091 | 0.6492 | 1.3039 | 0.0004 | 0.245 |
| 105 | 3.58 | 0.1827 | 0.5652 | 1.1354 | 0.0023 | 0.280 |
| 106 | 3.59 | 0.1889 | 0.5844 | 1.1732 | 0.0013 | 0.272 |
| 107 | 3.64 | 0.1587 | 0.4903 | 0.9843 | 0.0007 | 0.324 |
| 108 | 3.65 | 0.1422 | 0.4344 | 0.8710 | 0.0021 | 0.365 |
| 109 | 3.74 | 0.2234 | 0.6897 | 1.3845 | 0.0035 | 0.230 |
| 110 | 3.80 | 0.2368 | 0.7164 | 1.4352 | 0.0013 | 0.222 |
| 111 | 3.84 | 0.1457 | 0.4376 | 0.8759 | 0.0009 | 0.363 |
| 112 | 3.88 | 0.1935 | 0.6025 | 1.2110 | 0.0010 | 0.264 |
| 113 | 3.89 | 0.1233 | 0.3754 | 0.7528 | 0.0003 | 0.424 |
| 114 | 3.93 | 0.1795 | 0.5462 | 1.0949 | 0.0000 | 0.291 |
| 115 | 3.98 | 0.1299 | 0.3975 | 0.7976 | 0.0006 | 0.400 |
| 116 | 4.03 | 0.1851 | 0.5606 | 1.1232 | 0.0025 | 0.283 |
| 117 | 4.07 | 0.1695 | 0.5099 | 1.0209 | 0.0019 | 0.311 |
| 118 | 4.13 | 0.1592 | 0.4795 | 0.9606 | 0.0007 | 0.331 |
| 119 | 4.16 | 0.2164 | 0.6517 | 1.3049 | 0.0010 | 0.244 |
| 120 | 4.19 | 0.1833 | 0.5533 | 1.1081 | 0.0011 | 0.287 |
| 121 | 4.23 | 0.1628 | 0.4954 | 0.9933 | 0.0009 | 0.321 |
| 122 | 4.27 | 0.1621 | 0.4819 | 0.9638 | 0.0033 | 0.328 |
| 123 | 4.28 | 0.2312 | 0.6959 | 1.3934 | 0.0014 | 0.228 |
| 124 | 4.34 | 0.1686 | 0.5097 | 1.0211 | 0.0014 | 0.311 |
| 125 | 4.35 | 0.1921 | 0.6020 | 1.2112 | 0.0058 | 0.262 |
| 126 | 4.38 | 0.2233 | 0.6541 | 1.3059 | 0.0050 | 0.241 |
| 127 | 4.41 | 0.2303 | 0.6757 | 1.3493 | 0.0075 | 0.233 |
| 128 | 4.44 | 0.2758 | 0.8045 | 1.6056 | 0.0036 | 0.197 |
| 129 | 4.47 | 0.2177 | 0.6424 | 1.2836 | 0.0031 | 0.247 |
| 130 | 4.50 | 0.2104 | 0.6219 | 1.2429 | 0.0038 | 0.254 |
| 131 | 4.55 | 0.2197 | 0.6666 | 1.3360 | 0.0001 | 0.239 |
| 132 | 4.58 | 0.2364 | 0.7018 | 1.4032 | 0.0021 | 0.226 |
| 133 | 4.63 | 0.2738 | 0.8090 | 1.6168 | 0.0011 | 0.196 |
| 134 | 4.67 | 0.2546 | 0.7591 | 1.5185 | 0.0041 | 0.209 |
| 135 | 4.73 | 0.3819 | 1.1148 | 2.2250 | 0.0041 | 0.142 |
| 136 | 4.78 | 0.1650 | 0.4913 | 0.9829 | 0.0029 | 0.322 |
| 137 | 4.81 | 0.2091 | 0.6067 | 1.2102 | 0.0063 | 0.260 |
| 138 | 4.87 | 0.3352 | 0.9855 | 1.9688 | 0.0054 | 0.161 |
| 139 | 4.89 | 0.2742 | 0.8106 | 1.6208 | 0.0090 | 0.194 |
| 140 | 4.92 | 0.2509 | 0.7306 | 1.4580 | 0.0078 | 0.216 |
| 141 | 4.97 | 0.2449 | 0.7139 | 1.4248 | 0.0034 | 0.222 |
| 142 | 5.00 | 0.1948 | 0.5743 | 1.1476 | 0.0011 | 0.277 |
| 143 | 5.00 | 0.1560 | 0.4537 | 0.9052 | 0.0017 | 0.350 |
| 144 | 5.12 | 0.2414 | 0.6939 | 1.3826 | 0.0114 | 0.226 |
| 145 | 5.16 | 0.2340 | 0.6930 | 1.3855 | 0.0077 | 0.227 |
| 146 | 5.21 | 0.2619 | 0.7718 | 1.5423 | 0.0101 | 0.204 |
| 147 | 5.34 | 0.3070 | 0.8789 | 1.7504 | 0.0109 | 0.179 |
| 148 | 5.37 | 0.3201 | 0.9381 | 1.8733 | 0.0001 | 0.170 |
| 149 | 5.41 | 0.1587 | 0.4601 | 0.9177 | 0.0022 | 0.344 |
| 150 | 5.48 | 0.2005 | 0.5809 | 1.1585 | 0.0024 | 0.273 |
| 151 | 5.54 | 0.1631 | 0.4699 | 0.9367 | 0.0004 | 0.338 |
| 152 | 5.66 | 0.2559 | 0.7266 | 1.4463 | 0.0054 | 0.217 |
| 153 | 5.69 | 0.3719 | 1.0566 | 2.1031 | 0.0002 | 0.151 |
| 154 | 5.81 | 0.5142 | 1.5222 | 3.0439 | 0.0000 | 0.105 |
| 155 | 5.92 | 0.4584 | 1.3121 | 2.6140 | 0.0457 | 0.117 |
| 156 | 6.01 | 0.2075 | 0.5813 | 1.1552 | 0.0045 | 0.272 |
| 157 | 6.05 | 0.3587 | 1.0213 | 2.0333 | 0.0149 | 0.154 |
| 158 | 6.17 | 0.3607 | 1.0177 | 2.0249 | 0.1108 | 0.141 |
| 159 | 6.18 | 0.3805 | 1.0855 | 2.1627 | 0.0627 | 0.139 |
| 160 | 6.28 | 0.2559 | 0.7199 | 1.4311 | 0.0001 | 0.221 |
| 161 | 6.36 | 0.4953 | 1.4567 | 2.9122 | 0.0071 | 0.109 |
| 162 | 6.42 | 0.3217 | 0.9132 | 1.8178 | 0.1165 | 0.155 |
| 163 | 6.94 | 0.1878 | 0.5237 | 1.0406 | 0.1131 | 0.250 |
| 164 | 7.03 | 0.2340 | 0.6810 | 1.3602 | 0.4115 | 0.146 |
| 165 | 7.06 | 0.3816 | 1.0912 | 2.1740 | 0.0042 | 0.145 |
| 166 | 7.15 | 0.2918 | 0.8284 | 1.6495 | 0.1768 | 0.158 |
| 167 | 7.23 | 0.2440 | 0.7148 | 1.4297 | 0.0093 | 0.220 |
| 168 | 7.39 | 0.3580 | 0.9845 | 1.9528 | 0.0000 | 0.162 |
| 169 | 7.52 | 0.3415 | 0.9067 | 1.7906 | 0.0022 | 0.175 |
| 170 | 8.01 | 0.3612 | 1.0735 | 2.1480 | 0.2418 | 0.121 |
| 171 | 8.13 | 0.3456 | 1.1149 | 2.2530 | 0.0063 | 0.142 |
| 172 | 8.24 | 0.1909 | 0.4721 | 0.9243 | 0.0006 | 0.337 |
| 173 | 8.50 | 0.4762 | 1.2373 | 2.4358 | 0.0000 | 0.129 |
| 174 | 8.64 | 0.4046 | 1.0677 | 2.1058 | 0.0316 | 0.145 |
| 175 | 9.09 | 0.4203 | 1.0943 | 2.1531 | 0.6351 | 0.0920 |
| 176 | 9.22 | 0.3245 | 0.8655 | 1.7097 | 0.0320 | 0.177 |
| 177 | 9.36 | 0.4960 | 1.3015 | 2.5640 | 0.1016 | 0.113 |
| 178 | 9.71 | 0.3091 | 0.7822 | 1.5339 | 0.7704 | 0.103 |
| 179 | 10.46 | 0.2153 | 0.5290 | 1.0326 | 0.0000 | 0.301 |
| 180 | 11.02 | 0.1377 | 0.3200 | 0.6197 | the rule fails | none |

Over the whole mesh at 300 K, with the branches numbered by frequency and the means weighted by heat capacity:

| Branch | Mean THz | Heat capacity (kJ/(m³ K)) | Mean speed (km/s) | Mean width (THz) | Particle conductivity (mW/(m K)) |
| --- | --- | --- | --- | --- | --- |
| 1 | 0.53 | 9.1 | 0.853 | 0.0482 | 17.2 |
| 2 | 0.59 | 9.1 | 0.855 | 0.0459 | 20.9 |
| 3 | 0.71 | 9.1 | 0.625 | 0.0661 | 9.5 |
| 4 | 0.77 | 9.2 | 0.291 | 0.0830 | 0.7 |
| 5 | 0.82 | 9.2 | 0.250 | 0.0863 | 0.6 |
| 6 | 0.86 | 9.2 | 0.248 | 0.0936 | 0.6 |
| 7 | 0.90 | 9.2 | 0.224 | 0.0906 | 0.5 |
| 8 | 0.94 | 9.2 | 0.231 | 0.0880 | 0.4 |
| 9 | 0.98 | 9.2 | 0.219 | 0.0931 | 0.4 |
| 10 | 1.01 | 9.2 | 0.211 | 0.0945 | 0.3 |
| 11 | 1.04 | 9.2 | 0.204 | 0.0978 | 0.3 |
| 12 | 1.07 | 9.2 | 0.180 | 0.0977 | 0.2 |
| 13 | 1.10 | 9.2 | 0.188 | 0.1019 | 0.2 |
| 14 | 1.13 | 9.2 | 0.178 | 0.1031 | 0.2 |
| 15 | 1.15 | 9.2 | 0.167 | 0.1054 | 0.2 |
| 16 | 1.18 | 9.2 | 0.168 | 0.1079 | 0.2 |
| 17 | 1.20 | 9.2 | 0.155 | 0.1090 | 0.1 |
| 18 | 1.22 | 9.2 | 0.160 | 0.1113 | 0.2 |
| 19 | 1.24 | 9.2 | 0.166 | 0.1093 | 0.2 |
| 20 | 1.27 | 9.2 | 0.182 | 0.1041 | 0.2 |
| 21 | 1.29 | 9.2 | 0.145 | 0.1107 | 0.1 |
| 22 | 1.32 | 9.2 | 0.138 | 0.1111 | 0.1 |
| 23 | 1.34 | 9.2 | 0.155 | 0.1070 | 0.2 |
| 24 | 1.36 | 9.2 | 0.126 | 0.1071 | 0.1 |
| 25 | 1.38 | 9.2 | 0.126 | 0.1140 | 0.1 |
| 26 | 1.40 | 9.2 | 0.148 | 0.1144 | 0.1 |
| 27 | 1.42 | 9.2 | 0.130 | 0.1126 | 0.1 |
| 28 | 1.44 | 9.2 | 0.134 | 0.1175 | 0.1 |
| 29 | 1.47 | 9.2 | 0.123 | 0.1179 | 0.1 |
| 30 | 1.49 | 9.2 | 0.132 | 0.1214 | 0.1 |
| 31 | 1.51 | 9.2 | 0.133 | 0.1231 | 0.1 |
| 32 | 1.53 | 9.2 | 0.139 | 0.1302 | 0.1 |
| 33 | 1.55 | 9.2 | 0.130 | 0.1283 | 0.1 |
| 34 | 1.57 | 9.2 | 0.118 | 0.1335 | 0.1 |
| 35 | 1.60 | 9.2 | 0.130 | 0.1371 | 0.1 |
| 36 | 1.62 | 9.2 | 0.141 | 0.1373 | 0.1 |
| 37 | 1.64 | 9.2 | 0.131 | 0.1399 | 0.1 |
| 38 | 1.66 | 9.2 | 0.118 | 0.1502 | 0.1 |
| 39 | 1.68 | 9.2 | 0.118 | 0.1471 | 0.1 |
| 40 | 1.71 | 9.2 | 0.145 | 0.1496 | 0.1 |
| 41 | 1.73 | 9.2 | 0.122 | 0.1523 | 0.1 |
| 42 | 1.75 | 9.2 | 0.160 | 0.1558 | 0.1 |
| 43 | 1.77 | 9.2 | 0.138 | 0.1551 | 0.1 |
| 44 | 1.79 | 9.2 | 0.139 | 0.1536 | 0.1 |
| 45 | 1.81 | 9.2 | 0.127 | 0.1618 | 0.1 |
| 46 | 1.84 | 9.2 | 0.123 | 0.1661 | 0.1 |
| 47 | 1.86 | 9.2 | 0.138 | 0.1704 | 0.1 |
| 48 | 1.88 | 9.2 | 0.120 | 0.1719 | 0.1 |
| 49 | 1.90 | 9.2 | 0.112 | 0.1779 | 0.0 |
| 50 | 1.92 | 9.2 | 0.146 | 0.1774 | 0.1 |
| 51 | 1.94 | 9.2 | 0.132 | 0.1735 | 0.1 |
| 52 | 1.97 | 9.2 | 0.118 | 0.1840 | 0.0 |
| 53 | 1.99 | 9.2 | 0.130 | 0.1876 | 0.1 |
| 54 | 2.01 | 9.2 | 0.129 | 0.1988 | 0.1 |
| 55 | 2.04 | 9.2 | 0.136 | 0.1964 | 0.1 |
| 56 | 2.06 | 9.2 | 0.145 | 0.2007 | 0.1 |
| 57 | 2.09 | 9.2 | 0.149 | 0.1970 | 0.1 |
| 58 | 2.11 | 9.2 | 0.129 | 0.1976 | 0.1 |
| 59 | 2.13 | 9.2 | 0.142 | 0.2073 | 0.1 |
| 60 | 2.15 | 9.2 | 0.133 | 0.1998 | 0.1 |
| 61 | 2.17 | 9.2 | 0.126 | 0.2108 | 0.1 |
| 62 | 2.20 | 9.2 | 0.143 | 0.2163 | 0.1 |
| 63 | 2.23 | 9.2 | 0.146 | 0.2241 | 0.1 |
| 64 | 2.25 | 9.2 | 0.131 | 0.2344 | 0.1 |
| 65 | 2.27 | 9.2 | 0.128 | 0.2256 | 0.1 |
| 66 | 2.29 | 9.2 | 0.140 | 0.2288 | 0.1 |
| 67 | 2.31 | 9.2 | 0.133 | 0.2492 | 0.0 |
| 68 | 2.34 | 9.2 | 0.135 | 0.2511 | 0.0 |
| 69 | 2.36 | 9.2 | 0.128 | 0.2444 | 0.0 |
| 70 | 2.39 | 9.1 | 0.123 | 0.2533 | 0.0 |
| 71 | 2.41 | 9.1 | 0.140 | 0.2400 | 0.1 |
| 72 | 2.44 | 9.1 | 0.126 | 0.2507 | 0.0 |
| 73 | 2.47 | 9.1 | 0.141 | 0.2559 | 0.1 |
| 74 | 2.49 | 9.1 | 0.137 | 0.2406 | 0.1 |
| 75 | 2.52 | 9.1 | 0.145 | 0.2592 | 0.1 |
| 76 | 2.55 | 9.1 | 0.153 | 0.2709 | 0.1 |
| 77 | 2.58 | 9.1 | 0.117 | 0.2507 | 0.0 |
| 78 | 2.61 | 9.1 | 0.152 | 0.2614 | 0.1 |
| 79 | 2.63 | 9.1 | 0.128 | 0.2733 | 0.0 |
| 80 | 2.67 | 9.1 | 0.128 | 0.2744 | 0.0 |
| 81 | 2.70 | 9.1 | 0.130 | 0.2769 | 0.0 |
| 82 | 2.74 | 9.1 | 0.160 | 0.2835 | 0.1 |
| 83 | 2.78 | 9.1 | 0.159 | 0.3110 | 0.1 |
| 84 | 2.82 | 9.1 | 0.153 | 0.3108 | 0.0 |
| 85 | 2.85 | 9.1 | 0.129 | 0.3496 | 0.0 |
| 86 | 2.89 | 9.1 | 0.128 | 0.3644 | 0.0 |
| 87 | 2.92 | 9.1 | 0.137 | 0.4042 | 0.0 |
| 88 | 2.95 | 9.1 | 0.134 | 0.4029 | 0.0 |
| 89 | 2.99 | 9.1 | 0.121 | 0.4224 | 0.0 |
| 90 | 3.02 | 9.1 | 0.136 | 0.4128 | 0.0 |
| 91 | 3.05 | 9.1 | 0.156 | 0.4000 | 0.0 |
| 92 | 3.09 | 9.1 | 0.130 | 0.4437 | 0.0 |
| 93 | 3.12 | 9.1 | 0.124 | 0.4759 | 0.0 |
| 94 | 3.15 | 9.1 | 0.127 | 0.4712 | 0.0 |
| 95 | 3.17 | 9.1 | 0.126 | 0.4886 | 0.0 |
| 96 | 3.20 | 9.1 | 0.142 | 0.5094 | 0.0 |
| 97 | 3.24 | 9.1 | 0.147 | 0.4856 | 0.0 |
| 98 | 3.31 | 9.0 | 0.134 | 0.4765 | 0.0 |
| 99 | 3.34 | 9.0 | 0.138 | 0.4650 | 0.0 |
| 100 | 3.38 | 9.0 | 0.122 | 0.4905 | 0.0 |
| 101 | 3.42 | 9.0 | 0.161 | 0.6457 | 0.0 |
| 102 | 3.47 | 9.0 | 0.119 | 0.6938 | 0.0 |
| 103 | 3.50 | 9.0 | 0.105 | 0.6646 | 0.0 |
| 104 | 3.54 | 9.0 | 0.118 | 0.6259 | 0.0 |
| 105 | 3.58 | 9.0 | 0.120 | 0.6519 | 0.0 |
| 106 | 3.63 | 9.0 | 0.129 | 0.5304 | 0.0 |
| 107 | 3.66 | 9.0 | 0.117 | 0.5099 | 0.0 |
| 108 | 3.69 | 9.0 | 0.121 | 0.5380 | 0.0 |
| 109 | 3.73 | 9.0 | 0.119 | 0.5577 | 0.0 |
| 110 | 3.78 | 9.0 | 0.131 | 0.6537 | 0.0 |
| 111 | 3.82 | 9.0 | 0.108 | 0.5036 | 0.0 |
| 112 | 3.86 | 9.0 | 0.098 | 0.5252 | 0.0 |
| 113 | 3.90 | 9.0 | 0.079 | 0.4561 | 0.0 |
| 114 | 3.97 | 9.0 | 0.122 | 0.5033 | 0.0 |
| 115 | 4.00 | 8.9 | 0.095 | 0.4917 | 0.0 |
| 116 | 4.04 | 8.9 | 0.108 | 0.4989 | 0.0 |
| 117 | 4.07 | 8.9 | 0.104 | 0.5220 | 0.0 |
| 118 | 4.14 | 8.9 | 0.129 | 0.5386 | 0.0 |
| 119 | 4.18 | 8.9 | 0.116 | 0.5828 | 0.0 |
| 120 | 4.22 | 8.9 | 0.093 | 0.5807 | 0.0 |
| 121 | 4.24 | 8.9 | 0.094 | 0.6202 | 0.0 |
| 122 | 4.27 | 8.9 | 0.115 | 0.6169 | 0.0 |
| 123 | 4.32 | 8.9 | 0.116 | 0.6040 | 0.0 |
| 124 | 4.35 | 8.9 | 0.140 | 0.6123 | 0.0 |
| 125 | 4.38 | 8.9 | 0.116 | 0.5745 | 0.0 |
| 126 | 4.41 | 8.9 | 0.112 | 0.6272 | 0.0 |
| 127 | 4.44 | 8.9 | 0.082 | 0.6516 | 0.0 |
| 128 | 4.46 | 8.9 | 0.099 | 0.6735 | 0.0 |
| 129 | 4.49 | 8.9 | 0.121 | 0.6972 | 0.0 |
| 130 | 4.53 | 8.9 | 0.134 | 0.7554 | 0.0 |
| 131 | 4.57 | 8.9 | 0.145 | 0.6993 | 0.0 |
| 132 | 4.61 | 8.9 | 0.123 | 0.7276 | 0.0 |
| 133 | 4.64 | 8.8 | 0.114 | 0.8717 | 0.0 |
| 134 | 4.68 | 8.8 | 0.124 | 0.7756 | 0.0 |
| 135 | 4.72 | 8.8 | 0.143 | 0.6922 | 0.0 |
| 136 | 4.77 | 8.8 | 0.104 | 0.6437 | 0.0 |
| 137 | 4.81 | 8.8 | 0.121 | 0.6106 | 0.0 |
| 138 | 4.85 | 8.8 | 0.140 | 0.7035 | 0.0 |
| 139 | 4.89 | 8.8 | 0.118 | 0.7063 | 0.0 |
| 140 | 4.93 | 8.8 | 0.098 | 0.6898 | 0.0 |
| 141 | 4.98 | 8.8 | 0.101 | 0.6290 | 0.0 |
| 142 | 5.02 | 8.8 | 0.125 | 0.6288 | 0.0 |
| 143 | 5.06 | 8.8 | 0.145 | 0.7477 | 0.0 |
| 144 | 5.14 | 8.8 | 0.174 | 0.7675 | 0.0 |
| 145 | 5.21 | 8.7 | 0.152 | 0.6248 | 0.0 |
| 146 | 5.27 | 8.7 | 0.225 | 0.8606 | 0.0 |
| 147 | 5.35 | 8.7 | 0.082 | 0.8176 | 0.0 |
| 148 | 5.39 | 8.7 | 0.129 | 0.7358 | 0.0 |
| 149 | 5.44 | 8.7 | 0.121 | 0.6463 | 0.0 |
| 150 | 5.51 | 8.7 | 0.169 | 0.7384 | 0.0 |
| 151 | 5.58 | 8.7 | 0.119 | 0.6342 | 0.0 |
| 152 | 5.65 | 8.7 | 0.113 | 0.8308 | 0.0 |
| 153 | 5.74 | 8.6 | 0.224 | 1.0006 | 0.0 |
| 154 | 5.86 | 8.6 | 0.201 | 1.1849 | 0.0 |
| 155 | 5.92 | 8.6 | 0.207 | 1.4491 | 0.0 |
| 156 | 6.02 | 8.6 | 0.146 | 0.7193 | 0.0 |
| 157 | 6.08 | 8.6 | 0.174 | 1.0529 | 0.0 |
| 158 | 6.17 | 8.5 | 0.108 | 0.8637 | 0.0 |
| 159 | 6.22 | 8.5 | 0.207 | 1.1488 | 0.0 |
| 160 | 6.31 | 8.5 | 0.185 | 1.0774 | 0.0 |
| 161 | 6.41 | 8.5 | 0.261 | 1.4594 | 0.0 |
| 162 | 6.57 | 8.5 | 0.557 | 1.0884 | 0.2 |
| 163 | 6.93 | 8.4 | 0.137 | 0.6098 | 0.0 |
| 164 | 7.04 | 8.3 | 0.126 | 1.0582 | 0.0 |
| 165 | 7.09 | 8.3 | 0.154 | 1.1943 | 0.0 |
| 166 | 7.17 | 8.3 | 0.179 | 1.0600 | 0.0 |
| 167 | 7.27 | 8.3 | 0.199 | 0.8796 | 0.0 |
| 168 | 7.46 | 8.2 | 0.244 | 0.8922 | 0.0 |
| 169 | 7.57 | 8.2 | 0.290 | 1.2191 | 0.0 |
| 170 | 8.02 | 8.1 | 0.387 | 1.3539 | 0.1 |
| 171 | 8.20 | 8.0 | 0.215 | 1.0561 | 0.0 |
| 172 | 8.28 | 8.0 | 0.281 | 0.7395 | 0.1 |
| 173 | 8.60 | 7.9 | 0.274 | 1.3349 | 0.0 |
| 174 | 8.69 | 7.9 | 0.149 | 1.7792 | 0.0 |
| 175 | 9.07 | 7.8 | 0.201 | 1.6742 | 0.0 |
| 176 | 9.31 | 7.7 | 0.424 | 1.1050 | 0.1 |
| 177 | 9.47 | 7.7 | 0.322 | 1.4485 | 0.0 |
| 178 | 9.68 | 7.6 | 0.341 | 1.3260 | 0.0 |
| 179 | 10.49 | 7.4 | 0.187 | 4.3275 | 0.0 |
| 180 | 11.05 | 7.2 | 0.201 | the rule fails | 0.0 |

The heat capacity comes to 1.61 MJ/(m³ K), and the last column to 0.0596 W/(m K). The mean mode moves at 0.16 km/s and has a width of 0.49 THz, against a mean spacing between branches of 11.12/180 = 0.062 THz. Weighted by the particle conductivity, the median speed is 1.38 km/s, the median lifetime 5.4 ps and the median mean free path 9.1 nm.

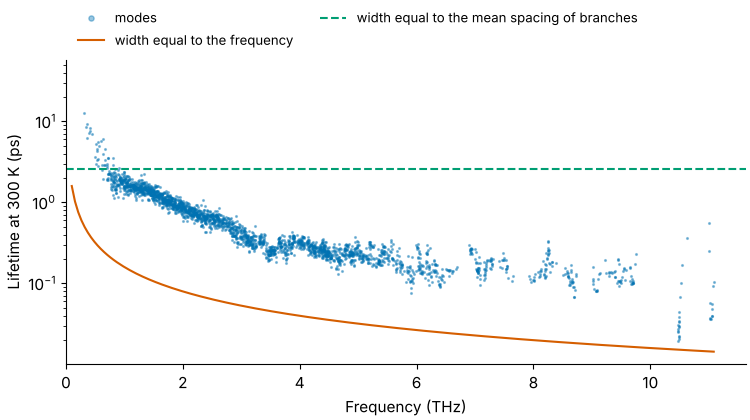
The lifetimes at 300 K of 2,500 modes of F1, picked at random from the mesh's distinct wave vectors. Modes below the dashed line overlap their neighbours, as do some above it where branches crowd. Below the solid line a mode would hardly oscillate, and none of those drawn lies there. The short lifetimes in flat branches from 11.0 THz up are probably artefacts of the rule for isotopes, which fails there.

#### The conductivity

Conductivities are in W/(m K). x, y and z are the Cartesian axes in which the conventional cell's unit vectors are a = (1.000, 0.000, 0.000), b = (−0.379, 0.925, 0.000), c = (−0.108, −0.456, 0.883).

| T (K) | xx | yy | zz | yz | xz | xy | Mean as particles | Mean between branches | Mean in total | Width ÷ frequency, capped at 100%, mean by heat capacity |
| --- | --- | --- | --- | --- | --- | --- | --- | --- | --- | --- |
| 50 | 0.614 | 0.606 | 0.534 | 0.034 | −0.038 | 0.013 | 0.477 | 0.108 | 0.585 | 1.5% |
| 100 | 0.405 | 0.398 | 0.366 | 0.014 | −0.013 | 0.015 | 0.194 | 0.196 | 0.390 | 3.7% |
| 150 | 0.367 | 0.361 | 0.338 | 0.008 | −0.007 | 0.016 | 0.123 | 0.232 | 0.355 | 5.8% |
| 200 | 0.351 | 0.345 | 0.327 | 0.005 | −0.004 | 0.017 | 0.091 | 0.251 | 0.341 | 7.8% |
| 300 | 0.335 | 0.331 | 0.318 | 0.002 | −0.001 | 0.016 | 0.060 | 0.268 | 0.328 | 11.8% |
| 400 | 0.326 | 0.322 | 0.314 | 0.000 | 0.001 | 0.016 | 0.045 | 0.276 | 0.321 | 15.8% |
| 500 | 0.319 | 0.316 | 0.312 | −0.002 | 0.002 | 0.015 | 0.036 | 0.280 | 0.316 | 19.7% |
| 600 | 0.314 | 0.311 | 0.310 | −0.003 | 0.003 | 0.014 | 0.030 | 0.282 | 0.311 | 23.7% |
| 750 | 0.307 | 0.304 | 0.307 | −0.005 | 0.003 | 0.013 | 0.024 | 0.282 | 0.306 | 29.7% |
| 900 | 0.300 | 0.297 | 0.304 | −0.006 | 0.004 | 0.012 | 0.020 | 0.281 | 0.300 | 35.6% |

At 300 K the principal values are 0.315, 0.319 and 0.349, and the terms between branches give 82% of the mean. From 300 to 600 K the mean goes as T to the power −0.07, where particles with a classical heat capacity would give −1. The value at 50 K hangs on few modes, and is the least sure.

With the heat capacity C, the mean conductivity gives the diffusivity κ/C, which sets how fast a change of temperature spreads, and the effusivity √(κC), which sets how much heat a surface takes up.

| T (K) | κ (W/(m K)) | C (MJ/(m³ K)) | Diffusivity (mm²/s) | Effusivity (W √s/(m² K)) |
| --- | --- | --- | --- | --- |
| 100 | 0.390 | 1.28 | 0.304 | 710 |
| 300 | 0.328 | 1.61 | 0.204 | 730 |
| 600 | 0.311 | 1.65 | 0.189 | 720 |

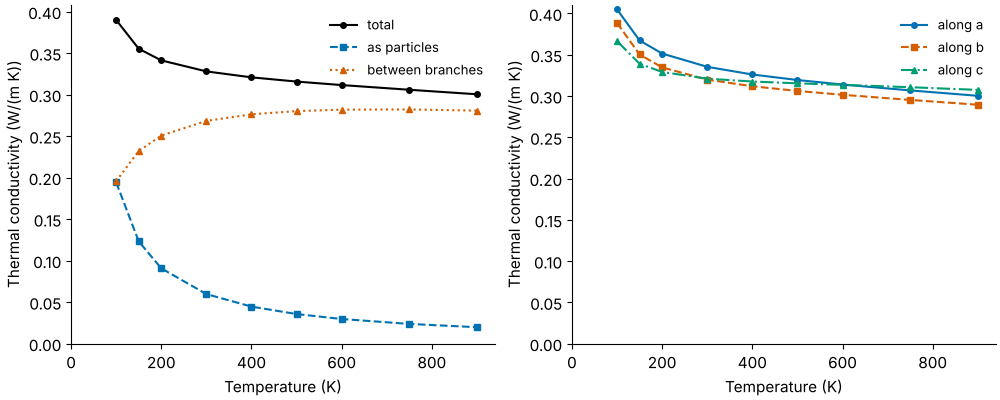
The lattice's thermal conductivity of F1, from the first run (on a mesh, with Lorentzian lines), as the mean over directions with its two parts (left), and in total along the conventional cell's axes (right).

#### Which phonons carry it

| Frequency (THz) | Particle conductivity at 300 K (mW/(m K)) |
| --- | --- |
| 0.00 to 0.56 | 33.8 |
| 0.56 to 1.11 | 17.9 |
| 1.11 to 1.67 | 3.0 |
| 1.67 to 2.22 | 1.6 |
| 2.22 to 2.78 | 1.0 |
| 2.78 to 3.34 | 0.5 |
| 3.34 to 3.89 | 0.2 |
| 3.89 to 4.45 | 0.2 |
| 4.45 to 5.00 | 0.2 |
| 5.00 to 5.56 | 0.2 |
| 5.56 to 6.11 | 0.1 |
| 6.11 to 6.67 | 0.3 |
| 6.67 to 7.23 | 0.1 |
| 7.23 to 7.78 | 0.1 |
| 7.78 to 8.34 | 0.2 |
| 8.34 to 8.89 | 0.1 |
| 8.89 to 9.45 | 0.1 |
| 9.45 to 10.01 | 0.1 |
| 10.01 to 10.56 | 0.0 |
| 10.56 to 11.12 | 0.0 |

| Mean free path up to (nm) | Share of the particle conductivity |
| --- | --- |
| 0.030 | 0.4% |
| 0.060 | 2.0% |
| 0.12 | 4.6% |
| 0.24 | 9.1% |
| 0.48 | 14.6% |
| 0.96 | 18.7% |
| 1.9 | 23.4% |
| 3.9 | 27.5% |
| 7.7 | 44.7% |
| 15 | 90.7% |

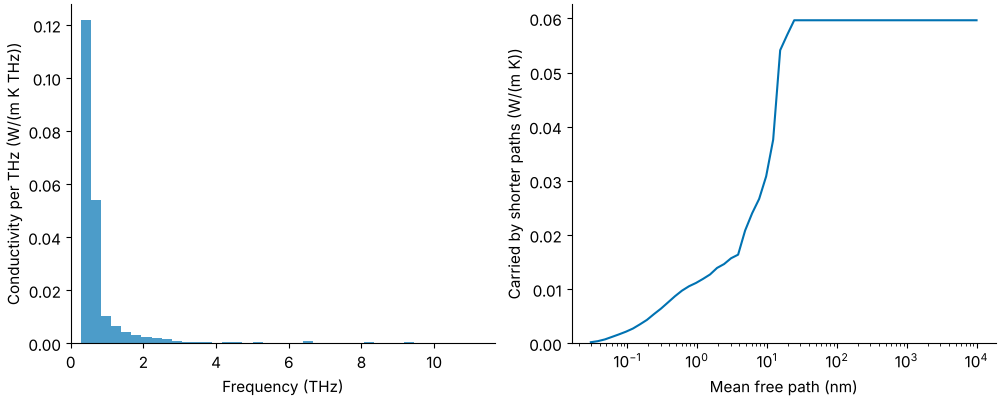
Which phonons of F1 carry the particle part of the conductivity at 300 K, by frequency (left) and accumulated over mean free path (right). Half of it comes from under 0.5 THz, and half from paths shorter than 9.1 nm.

Walls a distance L apart add a rate of about v/L to each mode. This is the mean conductivity with them, taking the terms between branches as unchanged, beside that of an isotopically pure crystal.

| T (K) | Large crystal | L = 10 nm | L = 30 nm | L = 100 nm | L = 1,000 nm | No isotopes |
| --- | --- | --- | --- | --- | --- | --- |
| 100 | 0.390 | 0.269 | 0.308 | 0.349 | 0.384 | 0.390 |
| 300 | 0.328 | 0.305 | 0.316 | 0.323 | 0.327 | 0.328 |
| 600 | 0.311 | 0.304 | 0.308 | 0.310 | 0.311 | 0.312 |

#### Convergence

At 300 K, as means over directions in W/(m K):

| Run | Wave vectors | Range of the constants (Å) | As particles | Between branches | Total |
| --- | --- | --- | --- | --- | --- |
| Main | 64 | 6.22 | 0.060 | 0.268 | 0.328 |
| Coarser mesh | 27 | 6.22 | 0.049 | 0.266 | 0.314 |
| Coarser mesh and shorter range | 27 | 5.10 | 0.051 | 0.266 | 0.316 |

The runs' differences give an error bar on the mean at 300 K. Where the finer mesh gives more, what a mesh misses is taken to go as its spacing.

| Source | Arithmetic | Change (W/(m K)) |
| --- | --- | --- |
| Mesh, carried on to an endless one | (0.328 − 0.314)/(∛(64/27) − 1) | 0.042 |
| Range of the constants | 0.316 − 0.314 | 0.002 |

The root of the sum of their squares is 0.042 W/(m K).

A finite mesh misses the longest sound waves, and relaxation times treat collisions that keep the crystal momentum as if they resisted the flow. Both tend to make the value too low, and leaving out four-phonon scattering and defects makes it too high.

### The polymorph's values

At 300 K the mean is 0.33 ± 0.04 W/(m K). That bar is the mean's alone, and covers the mesh and the range of the third-order constants, but those constants weren't tested against DFT for F1. It doesn't cover the harmonic supercell's size, four-phonon scattering, the shift of frequencies with temperature or defects, which may matter more.

At 300 K F1 conducts 0.335, 0.320 and 0.321 W/(m K) along its conventional axes a, b and c. Half of its particle part comes from mean free paths under 9.1 nm, and grains of 30 nm would bring the mean down to 0.316 W/(m K).

In F1 the modes' widths at 300 K average 12% of their frequencies, counting none as over 100%, and modes wider than their frequency hold 0.0% of the heat capacity. The theory takes the widths to be small, so the value is far rougher than its bar. For these phonons DFT's structure of F1 was relaxed afresh in the learned potential, which changed it by 1.3% in volume and up to 0.50 Å in an atom's place. The phonons are those of the result, which can differ from the search's structure too. In F1 48% of the rms force at 300 K isn't harmonic, so its values at that temperature and above are rough. No separate long-range electric term is added to the phonons, so the splitting of longitudinal from transverse optical modes is missing at Γ and rough near it. The values are for a perfect crystal, and assume that the phase survives at each temperature.

The terms between branches here have Lorentzian lines, which overstate the pairs of modes that lie far apart in frequency. A rough test took the modes as damped oscillators instead, with 16 wave vectors, a small supercell and the widths found before. At 300 K it lowers the mean conductivity of ordering F1-1 by 6%, or 8% in the worst direction. So the values with Lorentzians are probably too high by about that much, which their bars don't cover.

Further known sources of error: the Lorentzian lines, which overstate the terms between branches.

## Powder patterns and thermal motion of polymorph F1

DFT here is VASP in r²SCAN+rVV10.

The phonons here are calculated in the learned interatomic potential that was used for the structure search.

A powder pattern is how a laboratory would recognise the phase. The lines' places follow from the cell by Bragg's law, λ = 2d sin θ, and their strengths from the structure factor F = Σ f·exp(−2π² g·U·g)·exp(2πi g·r), summed over the atoms. Here g is the reciprocal vector of length 1/d, r an atom's place, U its tensor of mean square displacements, and f its scattering strength. For X-rays f starts at the atomic number and falls with sin θ/λ, and for neutrons it's a fixed length, which doesn't grow with the atomic number. Both come from standard tables for neutral, natural atoms. The wavelength is set to λ = 1.5406 Å (copper Kα₁) throughout.

Polymorph F1 is an ensemble of orderings, and the values are those of ordering F1-1 (P1, 60 atoms) alone. It stands for 72% of the weight at 300 K, which is its own and that of any other orderings that weren't calculated and are assigned to it. It is periodic, so disorder among the sites isn't included.

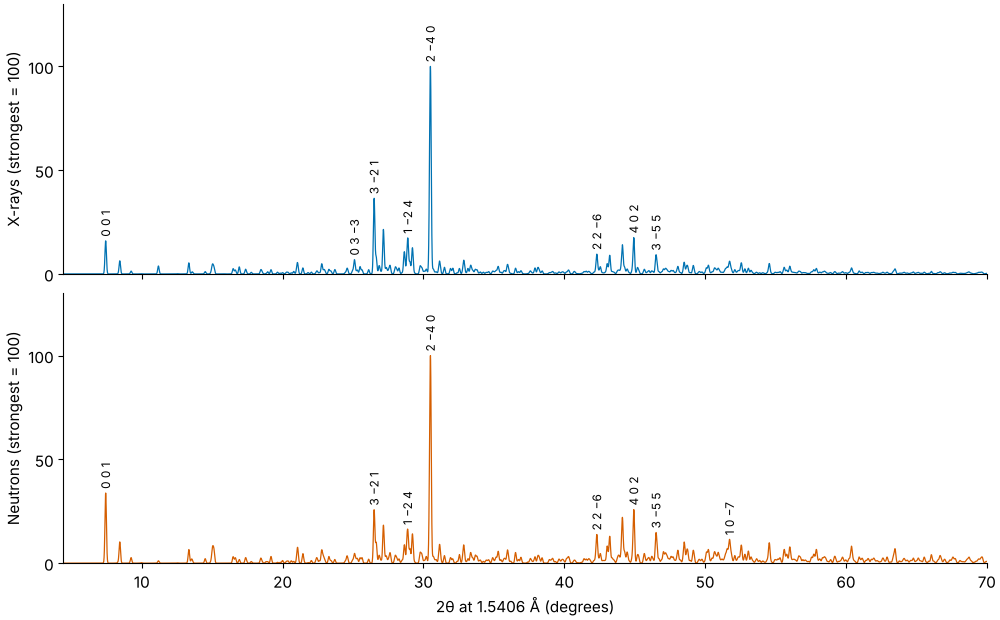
The calculated powder pattern of F1, for X-rays (top) and neutrons (bottom). Lines are given a full width of 0.12°, and some strong peaks are labelled, in the conventional cell of F1, by the reflection that adds the most at their top.

### Polymorph F1

DFT's static cell, in P1, has a = 10.736, b = 12.590 and c = 13.314 Å, with α = 112.2°, β = 96.9° and γ = 112.0°. The thermal strain comes from the learned potential's phonons in twelve strained cells. To first order it is the elastic compliance times Σ E·γ/V, where E is a mode's energy with its zero-point part, γ its Grüneisen tensor and V the volume. At 300 K that gives 0.80%, 0.98% and 1.08% along a, b and c. The cell then has a = 10.822, b = 12.714 and c = 13.459 Å, with α = 112.1°, β = 96.8° and γ = 112.1°, which is 2.9% larger in volume. The fractional coordinates are left as DFT's.

#### Thermal motion

An atom of mass m has U = Σ E·e·e*/(m·ω²), averaged over the mesh's wave vectors and summed over the branches, where E is a mode's energy with its zero-point part and e the atom's part of its eigenvector. These come from the learned potential's harmonic phonons, on a mesh of 8×6×6. A finite mesh misses a little of the longest waves' motion. At 300 K the distinct sites have the following, in Å², with B = 8π²U for the mean.

| Element and Wyckoff letter | x | y | z | Least U | Middle | Greatest | Mean U | B |
| --- | --- | --- | --- | --- | --- | --- | --- | --- |
| Li a | 0.8208 | 0.1728 | 0.3041 | 0.0268 | 0.0527 | 0.0698 | 0.0497 | 3.93 |
| Li a | 0.6467 | 0.7527 | 0.2442 | 0.0273 | 0.0302 | 0.0640 | 0.0405 | 3.20 |
| Li a | 0.6052 | 0.2941 | 0.1409 | 0.0335 | 0.0411 | 0.0469 | 0.0405 | 3.20 |
| Li a | 0.1740 | 0.5405 | 0.0805 | 0.0272 | 0.0420 | 0.0740 | 0.0477 | 3.77 |
| Li a | 0.9555 | 0.2183 | 0.0581 | 0.0293 | 0.0457 | 0.0774 | 0.0508 | 4.01 |
| Li a | 0.4932 | 0.2475 | 0.3921 | 0.0265 | 0.0378 | 0.0622 | 0.0422 | 3.33 |
| Li a | 0.0608 | 0.4941 | 0.3499 | 0.0291 | 0.0336 | 0.0465 | 0.0364 | 2.87 |
| Na a | 0.4426 | 0.4476 | 0.9676 | 0.0242 | 0.0290 | 0.0595 | 0.0376 | 2.97 |
| Na a | 0.3542 | 0.4080 | 0.2572 | 0.0241 | 0.0271 | 0.0321 | 0.0278 | 2.19 |
| Na a | 0.7794 | 0.3723 | 0.9016 | 0.0239 | 0.0306 | 0.0375 | 0.0307 | 2.42 |
| Na a | 0.5412 | 0.0095 | 0.8422 | 0.0243 | 0.0383 | 0.0397 | 0.0341 | 2.69 |
| Na a | 0.1072 | 0.0370 | 0.1993 | 0.0237 | 0.0311 | 0.0373 | 0.0307 | 2.42 |
| Na a | 0.2505 | 0.3956 | 0.5351 | 0.0305 | 0.0336 | 0.0526 | 0.0389 | 3.07 |
| Na a | 0.9954 | 0.0122 | 0.4818 | 0.0284 | 0.0353 | 0.1047 | 0.0561 | 4.43 |
| Na a | 0.4312 | 0.9473 | 0.1317 | 0.0226 | 0.0330 | 0.0395 | 0.0317 | 2.50 |
| Cu a | 0.5031 | 0.7500 | 0.5046 | 0.0341 | 0.0454 | 0.0640 | 0.0478 | 3.78 |
| Cu a | 0.8407 | 0.5505 | 0.2712 | 0.0264 | 0.0330 | 0.0746 | 0.0447 | 3.53 |
| Cu a | 0.6795 | 0.6611 | 0.6567 | 0.0170 | 0.0303 | 0.0350 | 0.0274 | 2.16 |
| Cu a | 0.4709 | 0.7253 | 0.9285 | 0.0227 | 0.0259 | 0.0408 | 0.0298 | 2.35 |
| Cu a | 0.9398 | 0.2239 | 0.7091 | 0.0254 | 0.0491 | 0.0658 | 0.0468 | 3.69 |
| Cu a | 0.8894 | 0.6791 | 0.7588 | 0.0164 | 0.0202 | 0.0596 | 0.0321 | 2.53 |
| Cu a | 0.3494 | 0.1533 | 0.6318 | 0.0285 | 0.0342 | 0.0480 | 0.0369 | 2.92 |
| Cu a | 0.1032 | 0.7736 | 0.5718 | 0.0351 | 0.0394 | 0.0605 | 0.0450 | 3.55 |
| Ga a | 0.7095 | 0.8681 | 0.0057 | 0.0174 | 0.0296 | 0.0342 | 0.0271 | 2.14 |
| Ga a | 0.2018 | 0.0765 | 0.8762 | 0.0308 | 0.0419 | 0.0712 | 0.0480 | 3.79 |
| Ga a | 0.9035 | 0.4994 | 0.6056 | 0.0280 | 0.0372 | 0.0549 | 0.0400 | 3.16 |
| Ga a | 0.6624 | 0.0749 | 0.5740 | 0.0311 | 0.0368 | 0.0468 | 0.0382 | 3.02 |
| Ga a | 0.0607 | 0.7009 | 0.8989 | 0.0149 | 0.0265 | 0.0288 | 0.0234 | 1.85 |
| Ga a | 0.3064 | 0.8836 | 0.3903 | 0.0289 | 0.0410 | 0.0615 | 0.0438 | 3.46 |
| Ga a | 0.6644 | 0.5633 | 0.7795 | 0.0161 | 0.0215 | 0.0246 | 0.0208 | 1.64 |
| Br a | 0.0786 | 0.2826 | 0.2898 | 0.0191 | 0.0204 | 0.0347 | 0.0247 | 1.95 |
| Br a | 0.8307 | 0.9393 | 0.2282 | 0.0196 | 0.0270 | 0.0305 | 0.0257 | 2.03 |
| Br a | 0.6103 | 0.5296 | 0.2102 | 0.0201 | 0.0252 | 0.0296 | 0.0250 | 1.97 |
| Br a | 0.1530 | 0.6013 | 0.5729 | 0.0233 | 0.0275 | 0.0338 | 0.0282 | 2.23 |
| Br a | 0.9611 | 0.2601 | 0.5497 | 0.0272 | 0.0295 | 0.0374 | 0.0313 | 2.48 |
| Br a | 0.7085 | 0.8616 | 0.4575 | 0.0248 | 0.0340 | 0.0423 | 0.0337 | 2.66 |
| Br a | 0.3199 | 0.8187 | 0.8898 | 0.0175 | 0.0214 | 0.0300 | 0.0230 | 1.81 |
| Br a | 0.0613 | 0.4866 | 0.8696 | 0.0177 | 0.0309 | 0.0377 | 0.0288 | 2.27 |
| Br a | 0.8288 | 0.1480 | 0.8265 | 0.0201 | 0.0288 | 0.0304 | 0.0264 | 2.09 |
| Br a | 0.3792 | 0.1706 | 0.1780 | 0.0202 | 0.0220 | 0.0272 | 0.0232 | 1.83 |
| Br a | 0.1364 | 0.7983 | 0.1148 | 0.0218 | 0.0271 | 0.0329 | 0.0273 | 2.15 |
| Br a | 0.9409 | 0.4483 | 0.1305 | 0.0222 | 0.0251 | 0.0282 | 0.0252 | 1.99 |
| Br a | 0.5122 | 0.4731 | 0.4778 | 0.0176 | 0.0284 | 0.0342 | 0.0267 | 2.11 |
| Br a | 0.2572 | 0.1362 | 0.4408 | 0.0206 | 0.0268 | 0.0309 | 0.0261 | 2.06 |
| Br a | 0.0190 | 0.7702 | 0.3866 | 0.0220 | 0.0302 | 0.0351 | 0.0291 | 2.30 |
| Br a | 0.5543 | 0.7878 | 0.6933 | 0.0181 | 0.0325 | 0.0495 | 0.0334 | 2.64 |
| Br a | 0.4046 | 0.5118 | 0.7781 | 0.0175 | 0.0203 | 0.0291 | 0.0223 | 1.76 |
| Br a | 0.1645 | 0.1746 | 0.7224 | 0.0217 | 0.0290 | 0.0492 | 0.0333 | 2.63 |
| Br a | 0.6977 | 0.1105 | 0.0876 | 0.0215 | 0.0228 | 0.0256 | 0.0233 | 1.84 |
| Br a | 0.4275 | 0.6956 | 0.1003 | 0.0201 | 0.0213 | 0.0312 | 0.0242 | 1.91 |
| Br a | 0.2008 | 0.3282 | 0.0322 | 0.0192 | 0.0234 | 0.0260 | 0.0228 | 1.80 |
| Br a | 0.7996 | 0.4076 | 0.3662 | 0.0237 | 0.0265 | 0.0301 | 0.0268 | 2.11 |
| Br a | 0.5957 | 0.0906 | 0.3631 | 0.0205 | 0.0248 | 0.0319 | 0.0257 | 2.03 |
| Br a | 0.3056 | 0.6340 | 0.3404 | 0.0236 | 0.0267 | 0.0314 | 0.0272 | 2.15 |
| Br a | 0.9299 | 0.8101 | 0.6623 | 0.0165 | 0.0306 | 0.0392 | 0.0288 | 2.27 |
| Br a | 0.5945 | 0.3180 | 0.6841 | 0.0181 | 0.0242 | 0.0323 | 0.0248 | 1.96 |
| Br a | 0.3414 | 0.9588 | 0.6362 | 0.0207 | 0.0231 | 0.0497 | 0.0312 | 2.46 |
| Br a | 0.9439 | 0.9765 | 0.9802 | 0.0180 | 0.0293 | 0.0339 | 0.0271 | 2.14 |
| Br a | 0.7364 | 0.5996 | 0.9807 | 0.0197 | 0.0256 | 0.0265 | 0.0239 | 1.89 |
| Br a | 0.5117 | 0.2384 | 0.9337 | 0.0206 | 0.0243 | 0.0290 | 0.0246 | 1.95 |

| T (K) | Mean U of Li | Mean U of Na | Mean U of Cu | Mean U of Ga | Mean U of Br |
| --- | --- | --- | --- | --- | --- |
| 0 | 0.0120 | 0.0064 | 0.0040 | 0.0037 | 0.0030 |
| 100 | 0.0189 | 0.0134 | 0.0135 | 0.0120 | 0.0094 |
| 200 | 0.0308 | 0.0244 | 0.0260 | 0.0231 | 0.0180 |
| 300 | 0.0440 | 0.0359 | 0.0388 | 0.0345 | 0.0268 |
| 400 | 0.0575 | 0.0476 | 0.0516 | 0.0458 | 0.0356 |
| 600 | 0.0851 | 0.0710 | 0.0773 | 0.0686 | 0.0533 |
| 900 | 0.1268 | 0.1063 | 0.1159 | 0.1029 | 0.0799 |

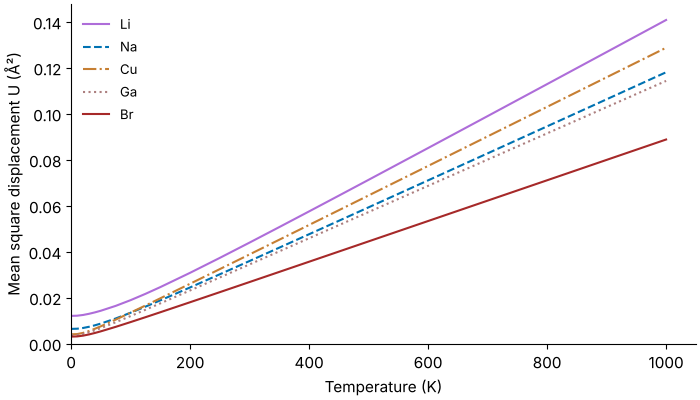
The harmonic mean square displacement along one direction in F1, averaged over directions and over each element's atoms. What remains at 0 K is zero-point motion.

#### The strongest X-ray line, worked through

For 2 −4 0, d = 2.9290 Å, so 2θ = 30.50° and sin θ/λ = 0.1707 per Å. Each element's sum is over its atoms in the calculated cell of 60, and holds their phases and thermal factors.

| Element | f (electrons) | Sum, real part | Imaginary part |
| --- | --- | --- | --- |
| Li | 1.83 | 4.258 | 2.569 |
| Na | 8.74 | 6.676 | 1.640 |
| Cu | 24.60 | 3.848 | 0.792 |
| Ga | 25.98 | 4.103 | 1.230 |
| Br | 29.10 | 18.834 | −0.533 |

Adding f times each sum gives |F| = 817.3 electrons. The line's strength is |F|² times the number of equivalent reflections, 2, times the Lorentz and polarisation factor (1 + cos²2θ)/(sin²θ·cos θ) = 26.1. Neutrons have the same form without the factor 1 + cos²2θ.

#### Lines

From 2θ = 3.1° to 70°, 547 distinct reflections reach 1% of the strongest for X-rays or for neutrons. These are the 150 strongest. Reflections that overlap are listed apart.

| h k l | d (Å) | 2θ (°) | Equivalents | X-ray F (electrons) | X-ray strength (strongest = 100) | Neutron F (fm) | Neutron strength (strongest = 100) |
| --- | --- | --- | --- | --- | --- | --- | --- |
| 0 0 1 | 11.8806 | 7.43 | 2 | 120.9 | 39.6 | 45.5 | 79.0 |
| 0 1 0 | 10.4721 | 8.44 | 2 | 86.6 | 15.8 | 28.4 | 23.9 |
| 1 −1 0 | 9.5664 | 9.24 | 2 | 32.9 | 1.9 | 15.3 | 5.8 |
| 1 −1 1 | 7.9085 | 11.18 | 2 | 89.4 | 9.5 | 12.5 | 2.7 |
| 0 1 −2 | 6.6320 | 13.34 | 2 | 126.2 | 13.3 | 35.8 | 15.3 |
| 1 −2 1 | 6.1038 | 14.50 | 2 | 63.2 | 2.8 | 22.3 | 5.0 |
| 1 0 −2 | 5.9117 | 14.97 | 2 | 79.1 | 4.1 | 21.5 | 4.4 |
| 0 2 −1 | 5.8887 | 15.03 | 2 | 113.8 | 8.5 | 38.7 | 14.1 |
| 1 −2 0 | 5.8580 | 15.11 | 2 | 61.9 | 2.5 | 24.7 | 5.7 |
| 1 1 0 | 5.8508 | 15.13 | 2 | 86.0 | 4.8 | 29.0 | 7.8 |
| 2 −1 0 | 5.3731 | 16.48 | 2 | 108.1 | 6.3 | 30.2 | 7.2 |
| 0 2 0 | 5.2360 | 16.92 | 2 | 128.2 | 8.4 | 23.4 | 4.1 |
| −2 1 1 | 5.1026 | 17.37 | 2 | 103.5 | 5.2 | 27.7 | 5.5 |
| −1 1 2 | 4.8050 | 18.45 | 2 | 104.3 | 4.7 | 29.3 | 5.4 |
| 2 −2 1 | 4.6251 | 19.17 | 2 | 113.2 | 5.1 | 35.8 | 7.5 |
| 0 2 −3 | 4.2231 | 21.02 | 2 | 135.2 | 6.0 | 34.9 | 6.0 |
| −2 1 2 | 4.2128 | 21.07 | 2 | 165.6 | 9.0 | 53.2 | 13.8 |
| 0 2 1 | 4.1422 | 21.43 | 2 | 151.0 | 7.2 | 46.9 | 10.3 |
| 1 −3 0 | 3.9046 | 22.76 | 2 | 72.8 | 1.5 | 30.1 | 3.8 |
| 1 2 0 | 3.9010 | 22.78 | 2 | 194.1 | 10.5 | 49.8 | 10.4 |
| 0 3 −2 | 3.8854 | 22.87 | 2 | 87.9 | 2.1 | 38.7 | 6.2 |
| 2 −3 1 | 3.8722 | 22.95 | 2 | 119.1 | 3.9 | 29.0 | 3.5 |
| 1 −1 3 | 3.8174 | 23.28 | 2 | 141.5 | 5.3 | 42.9 | 7.4 |
| −1 2 2 | 3.6215 | 24.56 | 2 | 130.1 | 4.0 | 39.6 | 5.7 |
| 0 3 −3 | 3.5448 | 25.10 | 2 | 266.9 | 16.1 | 53.1 | 9.8 |
| 2 1 −3 | 3.5167 | 25.31 | 2 | 139.9 | 4.4 | 38.2 | 5.0 |
| 0 3 0 | 3.4907 | 25.50 | 2 | 199.3 | 8.7 | 41.9 | 5.9 |
| 1 1 2 | 3.4721 | 25.64 | 2 | 149.0 | 4.8 | 42.6 | 6.1 |
| −3 2 1 | 3.4106 | 26.11 | 2 | 156.4 | 5.1 | 37.2 | 4.5 |
| −2 1 3 | 3.3623 | 26.49 | 2 | 443.8 | 39.8 | 89.1 | 24.9 |
| 3 −2 1 | 3.3604 | 26.50 | 2 | 504.6 | 51.4 | 106.6 | 35.6 |
| −1 3 1 | 3.3441 | 26.63 | 2 | 245.4 | 12.0 | 63.0 | 12.3 |
| −2 3 1 | 3.3425 | 26.65 | 2 | 130.3 | 3.4 | 36.8 | 4.2 |
| 3 0 −1 | 3.3402 | 26.67 | 2 | 152.8 | 4.7 | 47.1 | 6.9 |
| 0 2 −4 | 3.3160 | 26.86 | 2 | 183.5 | 6.6 | 42.1 | 5.4 |
| 1 2 1 | 3.2817 | 27.15 | 2 | 500.4 | 48.0 | 110.6 | 36.6 |
| 0 1 −4 | 3.2786 | 27.18 | 2 | 165.5 | 5.2 | 45.2 | 6.1 |
| 0 2 2 | 3.2572 | 27.36 | 2 | 129.5 | 3.2 | 38.5 | 4.4 |
| 3 −1 1 | 3.2277 | 27.61 | 2 | 210.0 | 8.2 | 53.9 | 8.4 |
| 2 1 1 | 3.2219 | 27.66 | 2 | 118.7 | 2.6 | 38.7 | 4.3 |
| 3 −3 1 | 3.1725 | 28.10 | 2 | 159.5 | 4.5 | 41.4 | 4.8 |
| 1 −4 2 | 3.1559 | 28.26 | 2 | 175.3 | 5.4 | 34.5 | 3.3 |
| 1 0 −4 | 3.1166 | 28.62 | 2 | 288.2 | 14.2 | 60.5 | 9.9 |
| 1 −4 1 | 3.1120 | 28.66 | 2 | 294.7 | 14.8 | 68.5 | 12.7 |
| 2 2 −3 | 3.0946 | 28.83 | 2 | 307.7 | 16.0 | 87.5 | 20.4 |
| 2 −4 1 | 3.0879 | 28.89 | 2 | 294.7 | 14.6 | 56.1 | 8.4 |
| 1 −2 4 | 3.0867 | 28.90 | 2 | 357.8 | 21.5 | 87.0 | 20.1 |
| −3 2 2 | 3.0724 | 29.04 | 2 | 289.2 | 13.9 | 77.0 | 15.6 |
| 0 3 −4 | 3.0558 | 29.20 | 2 | 350.5 | 20.2 | 89.2 | 20.7 |
| 2 −4 2 | 3.0519 | 29.24 | 2 | 284.8 | 13.3 | 74.8 | 14.5 |
| 3 −2 2 | 3.0001 | 29.76 | 2 | 219.1 | 7.6 | 61.3 | 9.4 |
| 1 −3 4 | 2.9885 | 29.87 | 2 | 166.9 | 4.4 | 52.5 | 6.9 |
| 3 0 −3 | 2.9581 | 30.19 | 2 | 132.3 | 2.7 | 40.5 | 4.0 |
| 1 −1 4 | 2.9337 | 30.45 | 2 | 733.3 | 80.8 | 168.6 | 68.4 |
| 2 −4 0 | 2.9290 | 30.50 | 2 | 817.3 | 100.0 | 204.1 | 100.0 |
| 3 1 −2 | 2.9273 | 30.51 | 2 | 812.6 | 98.7 | 195.6 | 91.8 |
| 2 2 0 | 2.9254 | 30.53 | 2 | 210.4 | 6.6 | 52.4 | 6.6 |
| −3 1 3 | 2.9104 | 30.69 | 2 | 195.4 | 5.6 | 54.9 | 7.1 |
| 0 4 −3 | 2.8709 | 31.13 | 2 | 246.8 | 8.7 | 68.1 | 10.7 |
| 3 0 1 | 2.8670 | 31.17 | 2 | 212.4 | 6.4 | 65.6 | 9.9 |
| 1 3 −4 | 2.8384 | 31.49 | 2 | 201.9 | 5.7 | 46.3 | 4.8 |
| −1 3 2 | 2.8014 | 31.92 | 2 | 218.7 | 6.5 | 52.8 | 6.1 |
| 3 1 −3 | 2.7870 | 32.09 | 2 | 192.8 | 5.0 | 35.3 | 2.7 |
| −1 1 4 | 2.7485 | 32.55 | 2 | 224.4 | 6.6 | 67.4 | 9.7 |
| −2 1 4 | 2.7243 | 32.85 | 2 | 226.9 | 6.6 | 67.0 | 9.4 |
| 3 −4 0 | 2.7242 | 32.85 | 2 | 192.6 | 4.7 | 53.6 | 6.0 |
| 3 1 0 | 2.7206 | 32.90 | 2 | 217.8 | 6.0 | 52.5 | 5.7 |
| 1 −4 4 | 2.6996 | 33.16 | 2 | 229.3 | 6.6 | 49.3 | 5.0 |
| 4 −2 0 | 2.6866 | 33.32 | 2 | 183.2 | 4.2 | 49.7 | 5.0 |
| −4 2 1 | 2.6822 | 33.38 | 2 | 199.3 | 4.9 | 44.8 | 4.1 |
| 0 2 −5 | 2.6728 | 33.50 | 2 | 149.3 | 2.7 | 44.6 | 4.0 |
| 0 4 −4 | 2.6586 | 33.68 | 2 | 203.9 | 5.0 | 64.4 | 8.3 |
| −2 4 1 | 2.6499 | 33.80 | 2 | 161.5 | 3.1 | 53.0 | 5.6 |
| −1 4 1 | 2.5694 | 34.89 | 2 | 131.8 | 1.9 | 48.2 | 4.3 |
| −4 2 2 | 2.5513 | 35.15 | 2 | 154.1 | 2.6 | 52.3 | 5.0 |
| 1 3 1 | 2.5404 | 35.30 | 2 | 218.1 | 5.2 | 64.6 | 7.6 |
| 1 3 −5 | 2.4964 | 35.95 | 2 | 270.0 | 7.6 | 75.2 | 10.0 |
| 4 0 −1 | 2.4926 | 36.00 | 2 | 209.0 | 4.6 | 56.7 | 5.7 |
| 3 1 1 | 2.4576 | 36.53 | 2 | 229.7 | 5.3 | 76.0 | 9.9 |
| −2 3 3 | 2.4325 | 36.92 | 2 | 175.9 | 3.1 | 54.4 | 5.0 |
| 1 −1 5 | 2.3707 | 37.92 | 2 | 272.5 | 6.9 | 65.3 | 6.8 |
| −1 3 3 | 2.3597 | 38.11 | 2 | 239.5 | 5.3 | 58.0 | 5.3 |
| 2 −4 5 | 2.2370 | 40.28 | 2 | 198.2 | 3.2 | 55.8 | 4.5 |
| 5 −2 0 | 2.1377 | 42.24 | 2 | 177.3 | 2.3 | 57.4 | 4.4 |
| 2 2 −6 | 2.1344 | 42.31 | 2 | 421.1 | 12.9 | 113.3 | 16.9 |
| 3 −5 4 | 2.1341 | 42.32 | 2 | 308.0 | 6.9 | 81.2 | 8.7 |
| 1 5 −3 | 2.1225 | 42.56 | 2 | 326.5 | 7.7 | 84.2 | 9.2 |
| 2 −5 5 | 2.0997 | 43.04 | 2 | 394.6 | 10.9 | 116.0 | 17.2 |
| 1 5 −2 | 2.0911 | 43.23 | 2 | 533.7 | 19.8 | 144.7 | 26.6 |
| 1 4 1 | 2.0616 | 43.88 | 2 | 185.1 | 2.3 | 65.5 | 5.3 |
| 5 −1 0 | 2.0533 | 44.07 | 2 | 275.6 | 5.1 | 86.0 | 9.1 |
| −5 3 2 | 2.0505 | 44.13 | 2 | 678.8 | 30.6 | 190.0 | 44.2 |
| 2 3 −6 | 2.0445 | 44.27 | 2 | 311.4 | 6.4 | 84.3 | 8.7 |
| 1 4 −6 | 2.0422 | 44.32 | 2 | 172.9 | 2.0 | 58.9 | 4.2 |
| 5 −4 1 | 2.0364 | 44.45 | 2 | 237.3 | 3.7 | 82.3 | 8.2 |
| −1 3 4 | 2.0165 | 44.92 | 2 | 539.1 | 18.5 | 145.7 | 25.2 |
| 4 0 2 | 2.0151 | 44.95 | 2 | 640.3 | 26.1 | 175.9 | 36.7 |
| 5 0 −2 | 2.0051 | 45.18 | 2 | 328.7 | 6.8 | 79.4 | 7.4 |
| 1 −1 6 | 1.9848 | 45.67 | 2 | 208.1 | 2.7 | 69.7 | 5.6 |
| 3 −5 5 | 1.9516 | 46.49 | 2 | 440.5 | 11.5 | 122.0 | 16.6 |
| 3 −6 4 | 1.9499 | 46.54 | 2 | 391.8 | 9.0 | 105.5 | 12.4 |
| 5 −1 1 | 1.9477 | 46.59 | 2 | 234.1 | 3.2 | 72.1 | 5.8 |
| 0 6 −4 | 1.9427 | 46.72 | 2 | 208.3 | 2.5 | 65.6 | 4.8 |
| 0 6 −2 | 1.9307 | 47.03 | 2 | 216.3 | 2.7 | 70.6 | 5.5 |
| 4 −6 1 | 1.9305 | 47.03 | 2 | 187.3 | 2.0 | 69.2 | 5.3 |
| 5 −5 1 | 1.9240 | 47.20 | 2 | 210.1 | 2.5 | 59.9 | 3.9 |
| 5 −2 2 | 1.9206 | 47.29 | 2 | 250.3 | 3.6 | 77.8 | 6.6 |
| 2 0 5 | 1.9093 | 47.59 | 2 | 221.1 | 2.7 | 63.6 | 4.3 |
| 1 3 −7 | 1.9047 | 47.71 | 2 | 193.5 | 2.1 | 61.8 | 4.1 |
| 4 −6 3 | 1.8919 | 48.05 | 2 | 211.7 | 2.5 | 60.7 | 3.9 |
| −4 5 2 | 1.8913 | 48.07 | 2 | 284.8 | 4.4 | 84.1 | 7.5 |
| 2 5 −3 | 1.8748 | 48.52 | 2 | 329.8 | 5.8 | 98.6 | 10.1 |
| 2 2 −7 | 1.8692 | 48.67 | 2 | 333.6 | 5.9 | 89.6 | 8.3 |
| 0 2 5 | 1.8660 | 48.76 | 2 | 284.3 | 4.3 | 84.5 | 7.4 |
| 3 4 −2 | 1.8519 | 49.16 | 2 | 324.1 | 5.5 | 74.9 | 5.7 |
| −3 4 4 | 1.8202 | 50.07 | 2 | 307.1 | 4.7 | 81.8 | 6.6 |
| 4 0 −6 | 1.8192 | 50.10 | 2 | 210.5 | 2.2 | 70.2 | 4.9 |
| 4 1 −6 | 1.8146 | 50.24 | 2 | 416.9 | 8.6 | 109.9 | 11.9 |
| 3 3 1 | 1.8016 | 50.63 | 2 | 207.1 | 2.1 | 65.7 | 4.2 |
| 2 4 1 | 1.7959 | 50.80 | 2 | 261.5 | 3.3 | 74.6 | 5.4 |
| 4 −4 5 | 1.7918 | 50.92 | 2 | 353.8 | 6.0 | 105.6 | 10.7 |
| 2 −7 4 | 1.7886 | 51.02 | 2 | 246.7 | 2.9 | 70.7 | 4.8 |
| −4 1 6 | 1.7709 | 51.57 | 2 | 311.3 | 4.5 | 95.9 | 8.6 |
| 1 0 −7 | 1.7657 | 51.73 | 2 | 342.8 | 5.4 | 99.0 | 9.2 |
| 4 −3 5 | 1.7649 | 51.76 | 2 | 249.2 | 2.9 | 69.1 | 4.5 |
| 5 −6 2 | 1.7646 | 51.77 | 2 | 281.6 | 3.7 | 78.3 | 5.7 |
| 1 −7 4 | 1.7613 | 51.87 | 2 | 242.7 | 2.7 | 68.1 | 4.3 |
| −6 4 1 | 1.7535 | 52.12 | 2 | 274.9 | 3.4 | 75.9 | 5.3 |
| −1 6 1 | 1.7400 | 52.55 | 2 | 302.8 | 4.1 | 86.0 | 6.7 |
| 4 3 −1 | 1.7391 | 52.58 | 2 | 248.3 | 2.8 | 70.5 | 4.5 |
| −6 1 1 | 1.7384 | 52.61 | 2 | 292.8 | 3.8 | 77.9 | 5.5 |
| 2 5 −6 | 1.7320 | 52.82 | 2 | 348.1 | 5.4 | 93.7 | 7.9 |
| 3 4 −6 | 1.7239 | 53.08 | 2 | 347.8 | 5.3 | 105.1 | 9.9 |
| 2 1 5 | 1.7187 | 53.25 | 2 | 283.7 | 3.5 | 74.5 | 5.0 |
| −4 2 6 | 1.6812 | 54.54 | 2 | 375.7 | 5.8 | 107.5 | 9.9 |
| 6 −4 2 | 1.6802 | 54.57 | 2 | 379.0 | 5.9 | 114.2 | 11.2 |
| 0 6 −7 | 1.6524 | 55.57 | 2 | 246.1 | 2.4 | 68.1 | 3.9 |
| 6 −5 2 | 1.6514 | 55.61 | 2 | 279.2 | 3.1 | 78.5 | 5.1 |
| 5 0 −6 | 1.6469 | 55.77 | 2 | 278.3 | 3.0 | 86.2 | 6.2 |
| 2 4 2 | 1.6408 | 56.00 | 2 | 424.6 | 7.0 | 119.0 | 11.7 |
| 0 7 −6 | 1.5958 | 57.73 | 2 | 274.2 | 2.7 | 84.5 | 5.6 |
| 1 6 −7 | 1.5917 | 57.89 | 2 | 232.7 | 1.9 | 71.9 | 4.0 |
| 4 −1 5 | 1.5914 | 57.90 | 2 | 191.9 | 1.3 | 69.9 | 3.8 |
| 6 1 −1 | 1.5323 | 60.36 | 2 | 201.8 | 1.3 | 76.5 | 4.3 |
| 5 3 −5 | 1.5317 | 60.38 | 2 | 293.8 | 2.8 | 100.7 | 7.4 |
| 2 −3 8 | 1.5194 | 60.93 | 2 | 247.9 | 2.0 | 75.1 | 4.1 |
| 2 −2 8 | 1.4668 | 63.36 | 2 | 259.0 | 2.0 | 77.0 | 4.0 |
| 4 −8 0 | 1.4645 | 63.47 | 2 | 323.8 | 3.1 | 110.8 | 8.4 |
| 6 2 −4 | 1.4637 | 63.51 | 2 | 281.8 | 2.3 | 93.1 | 5.9 |
| 6 2 −1 | 1.4131 | 66.06 | 2 | 288.9 | 2.2 | 106.6 | 7.3 |

### Limits

As a test, six supercells were drawn from the harmonic phonons' own distribution of displacements, with zero-point motion. This is the rms force that the harmonic constants miss in them, as a share of the whole, at the first of 100, 300 and 600 K where it passes 40%. The test's supercell is smaller than the phonons', and has harmonic constants of its own. A large share need not shift an element's mean frequency much.

| T (K) | All atoms of F1 | Li | Na | Cu | Ga | Br |
| --- | --- | --- | --- | --- | --- | --- |
| 300 | 48% | 53% | 48% | 56% | 44% | 45% |

Texture, absorption, anomalous scattering and diffuse scattering are left out. The peaks' angles have no error bar, since the learned potential's relaxed structure is too far from DFT's for their lines to be compared. Each ordering is periodic, so lines that come only from its order would be weaker, broader or absent in a disordered sample. For these phonons DFT's structure of F1 was relaxed afresh in the learned potential, which changed it by 1.3% in volume and up to 0.50 Å in an atom's place. Only the thermal motion and expansion come from the result, which can differ from the search's structure too. In F1 48% of the rms force at 300 K isn't harmonic, so its values at that temperature and above are rough. No separate long-range electric term is added to the phonons, so the splitting of longitudinal from transverse optical modes is missing at Γ and rough near it.

## Local structure and the atoms' vibrations of polymorph F1

The phonons here are calculated in the learned interatomic potential that was used for the structure search.

Total scattering and X-ray absorption fine structure see distances between atoms, blurred by vibration. Neighbours tend to move together, so the blur is less than their separate motions would give. For two atoms joined by the unit vector d, the mean square relative displacement is σ² = d·U₁·d + d·U₂·d − 2⟨(d·u₁)(d·u₂)⟩, where U is an atom's own mean square displacement and the last term is summed over all the phonons with their phases.

Polymorph F1 is an ensemble of orderings, and the values are those of ordering F1-1 (P1, 60 atoms) alone. It stands for 72% of the weight at 300 K, which is its own and that of any other orderings that weren't calculated and are assigned to it. It is periodic, so disorder among the sites isn't included.

### Polymorph F1

The phonons are the learned potential's, from a supercell of 1680 atoms and a mesh of 8×6×6 wave vectors. Distances are those of its static structure, with no thermal expansion.

#### Near contacts

Each row is a set of contacts that symmetry makes equal, in the first shell of its two elements. Two elements are listed if their shortest distance is within 1.25 times the larger of their nearest-neighbour distances. A shell ends at the widest gap in their distances that begins within 1.35 times the shortest. σ² is in Å². The last column is the share of the two atoms' separate motion at 300 K that their moving together removes.

| Pair | Length (Å) | In the primitive cell | σ² at 20 K | σ² at 100 K | σ² at 200 K | σ² at 300 K | σ² at 450 K | σ² at 600 K | Correlation |
| --- | --- | --- | --- | --- | --- | --- | --- | --- | --- |
| Li–Cu | 2.963 | 1 | 0.0131 | 0.0177 | 0.0276 | 0.0390 | 0.0567 | 0.0748 | 41% |
| Li–Cu | 2.977 | 1 | 0.0127 | 0.0179 | 0.0282 | 0.0399 | 0.0581 | 0.0766 | 40% |
| Li–Br | 2.494 | 1 | 0.0087 | 0.0092 | 0.0118 | 0.0153 | 0.0213 | 0.0276 | 81% |
| Li–Br | 2.517 | 1 | 0.0083 | 0.0093 | 0.0121 | 0.0159 | 0.0222 | 0.0288 | 70% |
| Li–Br | 2.518 | 1 | 0.0083 | 0.0093 | 0.0120 | 0.0158 | 0.0220 | 0.0286 | 70% |
| Li–Br | 2.524 | 1 | 0.0090 | 0.0098 | 0.0127 | 0.0167 | 0.0233 | 0.0303 | 69% |
| Li–Br | 2.528 | 1 | 0.0096 | 0.0103 | 0.0135 | 0.0179 | 0.0251 | 0.0327 | 66% |
| Li–Br | 2.537 | 1 | 0.0102 | 0.0111 | 0.0148 | 0.0198 | 0.0281 | 0.0366 | 73% |
| Li–Br | 2.544 | 1 | 0.0096 | 0.0105 | 0.0140 | 0.0187 | 0.0263 | 0.0343 | 68% |
| Li–Br | 2.555 | 1 | 0.0103 | 0.0113 | 0.0153 | 0.0205 | 0.0291 | 0.0380 | 63% |
| Li–Br | 2.560 | 1 | 0.0097 | 0.0108 | 0.0146 | 0.0195 | 0.0275 | 0.0359 | 62% |
| Li–Br | 2.576 | 1 | 0.0110 | 0.0122 | 0.0168 | 0.0227 | 0.0324 | 0.0424 | 65% |
| Li–Br | 2.586 | 1 | 0.0095 | 0.0108 | 0.0146 | 0.0195 | 0.0276 | 0.0360 | 60% |
| Li–Br | 2.586 | 1 | 0.0118 | 0.0136 | 0.0194 | 0.0266 | 0.0382 | 0.0501 | 61% |
| Li–Br | 2.587 | 1 | 0.0099 | 0.0112 | 0.0152 | 0.0205 | 0.0290 | 0.0379 | 64% |
| Li–Br | 2.596 | 1 | 0.0105 | 0.0119 | 0.0165 | 0.0223 | 0.0317 | 0.0415 | 54% |
| Li–Br | 2.598 | 1 | 0.0098 | 0.0114 | 0.0158 | 0.0213 | 0.0302 | 0.0395 | 60% |
| Li–Br | 2.609 | 1 | 0.0103 | 0.0119 | 0.0167 | 0.0226 | 0.0322 | 0.0422 | 58% |
| Li–Br | 2.626 | 1 | 0.0122 | 0.0140 | 0.0202 | 0.0278 | 0.0399 | 0.0525 | 64% |
| Li–Br | 2.627 | 1 | 0.0103 | 0.0122 | 0.0172 | 0.0235 | 0.0335 | 0.0439 | 49% |
| Li–Br | 2.633 | 1 | 0.0134 | 0.0160 | 0.0240 | 0.0336 | 0.0486 | 0.0640 | 70% |
| Li–Br | 2.648 | 1 | 0.0110 | 0.0143 | 0.0215 | 0.0298 | 0.0430 | 0.0566 | 45% |
| Li–Br | 2.666 | 1 | 0.0148 | 0.0187 | 0.0293 | 0.0414 | 0.0604 | 0.0797 | 53% |
| Li–Br | 2.676 | 1 | 0.0148 | 0.0187 | 0.0292 | 0.0412 | 0.0601 | 0.0793 | 49% |
| Li–Br | 2.706 | 1 | 0.0172 | 0.0238 | 0.0391 | 0.0560 | 0.0823 | 0.1090 | 47% |
| Li–Br | 2.732 | 1 | 0.0122 | 0.0158 | 0.0241 | 0.0337 | 0.0489 | 0.0644 | 38% |
| Li–Br | 2.735 | 1 | 0.0155 | 0.0203 | 0.0323 | 0.0460 | 0.0672 | 0.0888 | 30% |
| Li–Br | 2.750 | 1 | 0.0149 | 0.0192 | 0.0303 | 0.0429 | 0.0627 | 0.0828 | 41% |
| Li–Br | 2.764 | 1 | 0.0157 | 0.0225 | 0.0367 | 0.0526 | 0.0772 | 0.1021 | 23% |
| Li–Br | 2.779 | 1 | 0.0159 | 0.0228 | 0.0373 | 0.0535 | 0.0785 | 0.1039 | 33% |
| Li–Br | 2.789 | 1 | 0.0182 | 0.0265 | 0.0446 | 0.0643 | 0.0947 | 0.1254 | 32% |
| Li–Br | 2.809 | 1 | 0.0184 | 0.0272 | 0.0459 | 0.0664 | 0.0978 | 0.1296 | 28% |
| Li–Br | 2.811 | 1 | 0.0154 | 0.0244 | 0.0408 | 0.0588 | 0.0864 | 0.1144 | 17% |
| Li–Br | 2.888 | 1 | 0.0158 | 0.0287 | 0.0497 | 0.0722 | 0.1065 | 0.1412 | 1% |
| Na–Cu | 3.300 | 1 | 0.0078 | 0.0131 | 0.0229 | 0.0333 | 0.0494 | 0.0655 | 37% |
| Na–Cu | 3.548 | 1 | 0.0104 | 0.0216 | 0.0399 | 0.0588 | 0.0875 | 0.1164 | 33% |
| Na–Cu | 3.552 | 1 | 0.0099 | 0.0206 | 0.0380 | 0.0560 | 0.0833 | 0.1108 | 27% |
| Na–Cu | 3.662 | 1 | 0.0086 | 0.0154 | 0.0274 | 0.0402 | 0.0596 | 0.0792 | 30% |
| Na–Cu | 3.670 | 1 | 0.0093 | 0.0183 | 0.0334 | 0.0491 | 0.0729 | 0.0969 | 25% |
| Na–Cu | 3.784 | 1 | 0.0095 | 0.0191 | 0.0348 | 0.0513 | 0.0763 | 0.1014 | 34% |
| Na–Br | 2.807 | 1 | 0.0051 | 0.0065 | 0.0101 | 0.0142 | 0.0207 | 0.0273 | 69% |
| Na–Br | 2.824 | 1 | 0.0054 | 0.0070 | 0.0110 | 0.0156 | 0.0229 | 0.0302 | 68% |
| Na–Br | 2.834 | 1 | 0.0054 | 0.0071 | 0.0114 | 0.0161 | 0.0236 | 0.0311 | 65% |
| Na–Br | 2.854 | 1 | 0.0055 | 0.0073 | 0.0117 | 0.0167 | 0.0244 | 0.0322 | 67% |
| Na–Br | 2.855 | 1 | 0.0057 | 0.0076 | 0.0121 | 0.0173 | 0.0253 | 0.0334 | 66% |
| Na–Br | 2.855 | 1 | 0.0058 | 0.0077 | 0.0124 | 0.0178 | 0.0260 | 0.0344 | 68% |
| Na–Br | 2.878 | 1 | 0.0059 | 0.0079 | 0.0128 | 0.0183 | 0.0268 | 0.0354 | 63% |
| Na–Br | 2.878 | 1 | 0.0060 | 0.0083 | 0.0136 | 0.0196 | 0.0287 | 0.0380 | 66% |
| Na–Br | 2.888 | 1 | 0.0060 | 0.0081 | 0.0132 | 0.0188 | 0.0276 | 0.0366 | 61% |
| Na–Br | 2.889 | 1 | 0.0061 | 0.0083 | 0.0135 | 0.0194 | 0.0284 | 0.0376 | 57% |
| Na–Br | 2.890 | 1 | 0.0062 | 0.0082 | 0.0134 | 0.0192 | 0.0282 | 0.0372 | 63% |
| Na–Br | 2.892 | 1 | 0.0061 | 0.0084 | 0.0138 | 0.0198 | 0.0291 | 0.0386 | 63% |
| Na–Br | 2.898 | 1 | 0.0064 | 0.0087 | 0.0143 | 0.0205 | 0.0301 | 0.0399 | 66% |
| Na–Br | 2.899 | 1 | 0.0062 | 0.0085 | 0.0140 | 0.0201 | 0.0295 | 0.0391 | 59% |
| Na–Br | 2.900 | 1 | 0.0065 | 0.0088 | 0.0144 | 0.0207 | 0.0305 | 0.0403 | 59% |
| Na–Br | 2.903 | 1 | 0.0063 | 0.0086 | 0.0142 | 0.0204 | 0.0299 | 0.0396 | 60% |
| Na–Br | 2.905 | 1 | 0.0067 | 0.0093 | 0.0154 | 0.0222 | 0.0327 | 0.0433 | 62% |
| Na–Br | 2.907 | 1 | 0.0063 | 0.0087 | 0.0144 | 0.0207 | 0.0304 | 0.0402 | 56% |
| Na–Br | 2.916 | 1 | 0.0069 | 0.0097 | 0.0162 | 0.0234 | 0.0345 | 0.0457 | 56% |
| Na–Br | 2.927 | 1 | 0.0069 | 0.0097 | 0.0163 | 0.0236 | 0.0347 | 0.0460 | 64% |
| Na–Br | 2.928 | 1 | 0.0068 | 0.0101 | 0.0171 | 0.0248 | 0.0365 | 0.0484 | 61% |
| Na–Br | 2.929 | 1 | 0.0070 | 0.0099 | 0.0166 | 0.0240 | 0.0354 | 0.0469 | 55% |
| Na–Br | 2.944 | 1 | 0.0070 | 0.0100 | 0.0169 | 0.0245 | 0.0361 | 0.0478 | 60% |
| Na–Br | 2.945 | 1 | 0.0072 | 0.0102 | 0.0173 | 0.0250 | 0.0369 | 0.0489 | 59% |
| Na–Br | 2.946 | 1 | 0.0071 | 0.0103 | 0.0175 | 0.0254 | 0.0374 | 0.0496 | 63% |
| Na–Br | 2.960 | 1 | 0.0070 | 0.0103 | 0.0175 | 0.0253 | 0.0373 | 0.0494 | 56% |
| Na–Br | 2.963 | 1 | 0.0084 | 0.0137 | 0.0242 | 0.0353 | 0.0524 | 0.0695 | 69% |
| Na–Br | 2.970 | 1 | 0.0072 | 0.0109 | 0.0187 | 0.0271 | 0.0400 | 0.0530 | 48% |
| Na–Br | 2.972 | 1 | 0.0078 | 0.0121 | 0.0209 | 0.0305 | 0.0451 | 0.0599 | 48% |
| Na–Br | 2.981 | 1 | 0.0072 | 0.0109 | 0.0186 | 0.0270 | 0.0399 | 0.0529 | 45% |
| Na–Br | 2.981 | 1 | 0.0071 | 0.0109 | 0.0187 | 0.0271 | 0.0401 | 0.0531 | 48% |
| Na–Br | 2.982 | 1 | 0.0079 | 0.0121 | 0.0210 | 0.0306 | 0.0452 | 0.0600 | 53% |
| Na–Br | 2.993 | 1 | 0.0073 | 0.0109 | 0.0186 | 0.0270 | 0.0399 | 0.0529 | 51% |
| Na–Br | 2.994 | 1 | 0.0073 | 0.0110 | 0.0188 | 0.0273 | 0.0403 | 0.0534 | 58% |
| Na–Br | 3.010 | 1 | 0.0083 | 0.0137 | 0.0243 | 0.0355 | 0.0526 | 0.0699 | 46% |
| Na–Br | 3.019 | 1 | 0.0076 | 0.0121 | 0.0211 | 0.0307 | 0.0454 | 0.0603 | 50% |
| Na–Br | 3.021 | 1 | 0.0078 | 0.0126 | 0.0220 | 0.0321 | 0.0476 | 0.0632 | 45% |
| Na–Br | 3.035 | 1 | 0.0083 | 0.0142 | 0.0252 | 0.0369 | 0.0547 | 0.0727 | 45% |
| Na–Br | 3.044 | 1 | 0.0092 | 0.0165 | 0.0298 | 0.0438 | 0.0651 | 0.0865 | 45% |
| Na–Br | 3.052 | 1 | 0.0088 | 0.0148 | 0.0265 | 0.0388 | 0.0576 | 0.0765 | 45% |
| Na–Br | 3.058 | 1 | 0.0083 | 0.0138 | 0.0245 | 0.0358 | 0.0530 | 0.0704 | 39% |
| Na–Br | 3.060 | 1 | 0.0094 | 0.0176 | 0.0320 | 0.0471 | 0.0701 | 0.0932 | 43% |
| Na–Br | 3.067 | 1 | 0.0087 | 0.0144 | 0.0256 | 0.0375 | 0.0556 | 0.0739 | 35% |
| Na–Br | 3.080 | 1 | 0.0089 | 0.0157 | 0.0283 | 0.0415 | 0.0616 | 0.0819 | 34% |
| Na–Br | 3.085 | 1 | 0.0090 | 0.0160 | 0.0289 | 0.0424 | 0.0630 | 0.0837 | 35% |
| Na–Br | 3.098 | 1 | 0.0103 | 0.0190 | 0.0348 | 0.0513 | 0.0763 | 0.1014 | 34% |
| Na–Br | 3.101 | 1 | 0.0092 | 0.0167 | 0.0302 | 0.0443 | 0.0659 | 0.0875 | 27% |
| Na–Br | 3.391 | 1 | 0.0167 | 0.0466 | 0.0900 | 0.1341 | 0.2005 | 0.2671 | −12% |
| Na–Br | 3.525 | 1 | 0.0149 | 0.0396 | 0.0760 | 0.1131 | 0.1691 | 0.2251 | −6% |
| Cu–Cu | 2.412 | 1 | 0.0027 | 0.0033 | 0.0049 | 0.0069 | 0.0100 | 0.0132 | 80% |
| Ga–Cu | 2.330 | 1 | 0.0021 | 0.0024 | 0.0033 | 0.0045 | 0.0064 | 0.0084 | 86% |
| Ga–Cu | 2.366 | 1 | 0.0027 | 0.0034 | 0.0052 | 0.0074 | 0.0107 | 0.0141 | 82% |
| Ga–Cu | 2.418 | 1 | 0.0029 | 0.0038 | 0.0061 | 0.0087 | 0.0128 | 0.0169 | 80% |
| Ga–Cu | 2.447 | 1 | 0.0029 | 0.0037 | 0.0059 | 0.0084 | 0.0122 | 0.0161 | 77% |
| Ga–Cu | 2.626 | 1 | 0.0057 | 0.0114 | 0.0210 | 0.0311 | 0.0463 | 0.0615 | 66% |
| Cu–Br | 2.340 | 1 | 0.0023 | 0.0026 | 0.0038 | 0.0052 | 0.0075 | 0.0099 | 92% |
| Cu–Br | 2.373 | 1 | 0.0027 | 0.0034 | 0.0053 | 0.0075 | 0.0110 | 0.0145 | 89% |
| Cu–Br | 2.398 | 1 | 0.0025 | 0.0030 | 0.0045 | 0.0063 | 0.0092 | 0.0121 | 84% |
| Cu–Br | 2.406 | 1 | 0.0028 | 0.0036 | 0.0056 | 0.0080 | 0.0116 | 0.0154 | 83% |
| Cu–Br | 2.410 | 1 | 0.0030 | 0.0042 | 0.0068 | 0.0098 | 0.0144 | 0.0190 | 81% |
| Cu–Br | 2.412 | 1 | 0.0027 | 0.0034 | 0.0053 | 0.0075 | 0.0110 | 0.0145 | 83% |
| Cu–Br | 2.414 | 1 | 0.0029 | 0.0037 | 0.0060 | 0.0085 | 0.0124 | 0.0164 | 84% |
| Cu–Br | 2.430 | 1 | 0.0032 | 0.0046 | 0.0077 | 0.0110 | 0.0163 | 0.0215 | 82% |
| Cu–Br | 2.436 | 1 | 0.0029 | 0.0036 | 0.0056 | 0.0080 | 0.0117 | 0.0154 | 82% |
| Cu–Br | 2.446 | 1 | 0.0033 | 0.0045 | 0.0075 | 0.0108 | 0.0159 | 0.0210 | 83% |
| Cu–Br | 2.457 | 1 | 0.0032 | 0.0041 | 0.0067 | 0.0096 | 0.0141 | 0.0186 | 81% |
| Cu–Br | 2.458 | 1 | 0.0034 | 0.0047 | 0.0079 | 0.0114 | 0.0168 | 0.0223 | 79% |
| Cu–Br | 2.461 | 1 | 0.0035 | 0.0051 | 0.0086 | 0.0124 | 0.0183 | 0.0242 | 82% |
| Cu–Br | 2.470 | 1 | 0.0039 | 0.0064 | 0.0111 | 0.0163 | 0.0241 | 0.0319 | 78% |
| Cu–Br | 2.476 | 1 | 0.0033 | 0.0048 | 0.0081 | 0.0118 | 0.0173 | 0.0230 | 75% |
| Cu–Br | 2.476 | 1 | 0.0036 | 0.0054 | 0.0093 | 0.0134 | 0.0198 | 0.0263 | 75% |
| Cu–Br | 2.488 | 1 | 0.0040 | 0.0070 | 0.0125 | 0.0183 | 0.0271 | 0.0360 | 73% |
| Cu–Br | 2.496 | 1 | 0.0038 | 0.0058 | 0.0100 | 0.0146 | 0.0215 | 0.0285 | 75% |
| Cu–Br | 2.503 | 1 | 0.0040 | 0.0065 | 0.0114 | 0.0166 | 0.0246 | 0.0326 | 75% |
| Cu–Br | 2.525 | 1 | 0.0043 | 0.0073 | 0.0129 | 0.0189 | 0.0280 | 0.0372 | 78% |
| Cu–Br | 2.529 | 1 | 0.0044 | 0.0076 | 0.0136 | 0.0199 | 0.0295 | 0.0392 | 67% |
| Cu–Br | 2.530 | 1 | 0.0041 | 0.0067 | 0.0117 | 0.0171 | 0.0254 | 0.0337 | 73% |
| Cu–Br | 2.535 | 1 | 0.0045 | 0.0079 | 0.0141 | 0.0207 | 0.0307 | 0.0408 | 71% |
| Cu–Br | 2.543 | 1 | 0.0051 | 0.0100 | 0.0184 | 0.0272 | 0.0405 | 0.0538 | 69% |
| Cu–Br | 2.621 | 1 | 0.0049 | 0.0096 | 0.0175 | 0.0258 | 0.0384 | 0.0511 | 50% |
| Cu–Br | 2.634 | 1 | 0.0064 | 0.0150 | 0.0284 | 0.0422 | 0.0629 | 0.0837 | 46% |
| Ga–Br | 2.497 | 1 | 0.0025 | 0.0032 | 0.0049 | 0.0069 | 0.0101 | 0.0134 | 83% |
| Ga–Br | 2.514 | 1 | 0.0026 | 0.0033 | 0.0052 | 0.0074 | 0.0109 | 0.0143 | 81% |
| Ga–Br | 2.523 | 1 | 0.0027 | 0.0034 | 0.0055 | 0.0078 | 0.0114 | 0.0150 | 83% |
| Ga–Br | 2.575 | 1 | 0.0029 | 0.0039 | 0.0063 | 0.0090 | 0.0132 | 0.0174 | 75% |
| Ga–Br | 2.578 | 1 | 0.0030 | 0.0041 | 0.0068 | 0.0098 | 0.0144 | 0.0191 | 76% |
| Ga–Br | 2.588 | 1 | 0.0032 | 0.0046 | 0.0077 | 0.0112 | 0.0165 | 0.0218 | 76% |
| Ga–Br | 2.643 | 1 | 0.0035 | 0.0053 | 0.0091 | 0.0132 | 0.0195 | 0.0259 | 68% |
| Ga–Br | 2.686 | 1 | 0.0034 | 0.0050 | 0.0085 | 0.0123 | 0.0182 | 0.0242 | 81% |
| Ga–Br | 2.701 | 1 | 0.0042 | 0.0073 | 0.0131 | 0.0193 | 0.0286 | 0.0380 | 65% |

Where a shell is narrow, a measurement sees its thermal σ² and the static variance of its lengths added together. By kind, and split at any gap of over 0.2 Å, these are:

| Pair | Contacts in the primitive cell | Mean length (Å) | Static variance (Å²) | Thermal σ² at 20 K (Å²) | At 300 K | Range of lengths (Å) | Range of σ² at 300 K |
| --- | --- | --- | --- | --- | --- | --- | --- |
| Li–Cu | 2 | 2.970 | 0.0000 | 0.0129 | 0.0394 | 2.963 to 2.977 | 0.0390 to 0.0399 |
| Li–Br | 32 | 2.642 | 0.0106 | 0.0123 | 0.0331 | 2.494 to 2.888 | 0.0153 to 0.0722 |
| Na–Cu from 3.30 Å | 1 | 3.300 | 0.0000 | 0.0078 | 0.0333 | 3.300 to 3.300 | 0.0333 to 0.0333 |
| Na–Cu from 3.55 Å | 5 | 3.643 | 0.0077 | 0.0095 | 0.0511 | 3.548 to 3.784 | 0.0402 to 0.0588 |
| Na–Br from 2.81 Å | 47 | 2.954 | 0.0060 | 0.0072 | 0.0273 | 2.807 to 3.101 | 0.0142 to 0.0513 |
| Na–Br from 3.39 Å | 2 | 3.458 | 0.0045 | 0.0158 | 0.1236 | 3.391 to 3.525 | 0.1131 to 0.1341 |
| Cu–Cu | 1 | 2.412 | 0.0000 | 0.0027 | 0.0069 | 2.412 to 2.412 | 0.0069 to 0.0069 |
| Ga–Cu | 5 | 2.437 | 0.0105 | 0.0033 | 0.0120 | 2.330 to 2.626 | 0.0045 to 0.0311 |
| Cu–Br | 26 | 2.472 | 0.0046 | 0.0036 | 0.0146 | 2.340 to 2.634 | 0.0052 to 0.0422 |
| Ga–Br | 9 | 2.589 | 0.0048 | 0.0031 | 0.0108 | 2.497 to 2.701 | 0.0069 to 0.0193 |

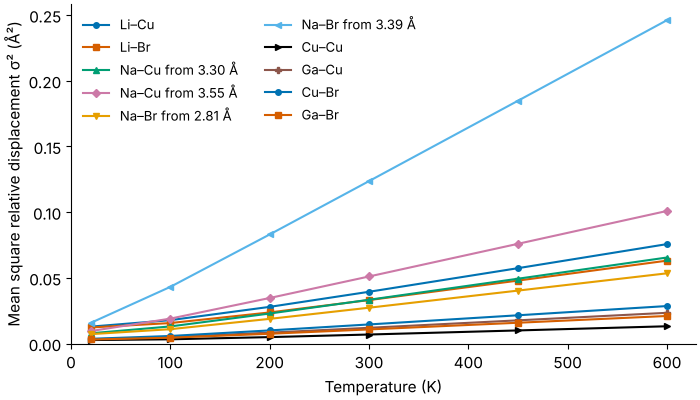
The mean σ² of each kind of near contact in F1. A stiff bond has a small value that rises slowly.

#### Pair distribution

Every pair within 13.5 Å adds a Gaussian of variance σ² at its distance. With ρᵢⱼ(r) the pairs of two elements per Å and per atom, each counted from both of its atoms, ρ the atoms per Å³ and w an element's weight, G(r) = Σ wᵢ·wⱼ·ρᵢⱼ(r)/(⟨w⟩²·r) − 4πr·ρ. Here ρ = 1/24.849. For X-rays w is taken as the atomic number, and for neutrons it is the natural element's scattering length in pymatgen's table. That length is negative for Li, whose pairs with the other elements give negative peaks. At 300 K, in 1/Å²:

| r (Å) | X-rays | neutrons |
| --- | --- | --- |
| 1.20 | −0.61 | −0.61 |
| 1.30 | −0.66 | −0.66 |
| 1.40 | −0.71 | −0.71 |
| 1.50 | −0.76 | −0.76 |
| 1.60 | −0.81 | −0.81 |
| 1.70 | −0.86 | −0.86 |
| 1.80 | −0.91 | −0.91 |
| 1.90 | −0.96 | −0.96 |
| 2.00 | −1.01 | −1.01 |
| 2.10 | −1.04 | −1.05 |
| 2.20 | −0.91 | −0.89 |
| 2.30 | −0.08 | 0.10 |
| 2.40 | 0.96 | 1.20 |
| 2.50 | 0.98 | 0.95 |
| 2.60 | 0.31 | 0.07 |
| 2.70 | −0.15 | −0.31 |
| 2.80 | −0.20 | −0.16 |
| 2.90 | −0.21 | −0.02 |
| 3.00 | −0.38 | −0.18 |
| 3.10 | −0.65 | −0.49 |
| 3.20 | −0.85 | −0.74 |
| 3.30 | −0.95 | −0.87 |
| 3.40 | −0.89 | −0.82 |
| 3.50 | −0.53 | −0.48 |
| 3.60 | 0.23 | 0.21 |
| 3.70 | 1.21 | 1.10 |
| 3.80 | 1.98 | 1.79 |
| 3.90 | 2.27 | 2.04 |
| 4.00 | 2.09 | 1.88 |
| 4.10 | 1.65 | 1.50 |
| 4.20 | 1.14 | 1.07 |
| 4.30 | 0.66 | 0.65 |
| 4.40 | 0.24 | 0.26 |
| 4.50 | −0.11 | −0.08 |
| 4.60 | −0.36 | −0.32 |
| 4.70 | −0.52 | −0.46 |
| 4.80 | −0.64 | −0.57 |
| 4.90 | −0.72 | −0.66 |
| 5.00 | −0.78 | −0.72 |
| 5.10 | −0.84 | −0.78 |
| 5.20 | −0.93 | −0.87 |
| 5.30 | −1.03 | −0.97 |
| 5.40 | −1.11 | −1.05 |
| 5.50 | −1.12 | −1.05 |
| 5.60 | −1.01 | −0.96 |
| 5.70 | −0.81 | −0.78 |
| 5.80 | −0.53 | −0.53 |
| 5.90 | −0.21 | −0.24 |
| 6.00 | 0.12 | 0.09 |
| 6.10 | 0.42 | 0.41 |
| 6.20 | 0.66 | 0.69 |
| 6.30 | 0.79 | 0.85 |
| 6.40 | 0.84 | 0.92 |
| 6.50 | 0.86 | 0.94 |
| 6.60 | 0.91 | 0.96 |
| 6.70 | 0.95 | 0.96 |
| 6.80 | 0.95 | 0.91 |
| 6.90 | 0.86 | 0.79 |
| 7.00 | 0.69 | 0.58 |
| 7.10 | 0.46 | 0.33 |
| 7.20 | 0.21 | 0.06 |
| 7.30 | −0.03 | −0.19 |
| 7.40 | −0.23 | −0.38 |
| 7.50 | −0.38 | −0.52 |
| 7.60 | −0.49 | −0.60 |
| 7.70 | −0.57 | −0.64 |
| 7.80 | −0.62 | −0.65 |
| 7.90 | −0.64 | −0.63 |
| 8.00 | −0.62 | −0.58 |

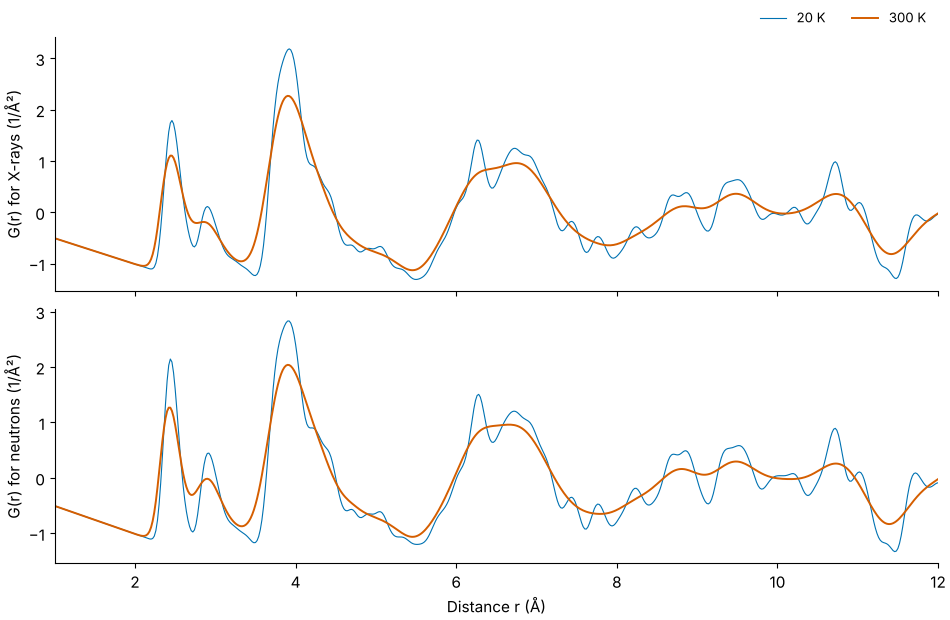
The reduced pair distribution function of F1 at 20 and 300 K, weighted for X-rays and for neutrons. The peaks' widths come from harmonic vibration alone, with no instrument's blur.

#### Kinetic energies and isotopes

An atom's kinetic energy K is half of its share of every mode's energy, and its mean force constant is its mass times its mean square angular frequency. K exceeds the classical 3kT/2 by an amount that, when hot, goes as the force constant over the mass, so among one element's sites the stiffest draws the heavy isotopes most. Modes too soft to count elsewhere are given their classical energy here. For a nominal isotope one unit heavier than the element's mean mass m, whether or not it has one, ln β = (K/kT − 3/2)/(m + 1), to first order in the mass. For the first site below at 300 K that is (42.459/25.852 − 1.5)/(6.94 + 1) = 17.93×10⁻³. Between two phases at equilibrium the difference of their 1000 ln β is the vibrational part of the fractionation, per thousand. In the heaviest elements the nucleus's size matters more.

| Element | Atoms | Nearest neighbour (Å) | K at 20 K (meV) | K at 300 K | K at 600 K | Force constant (N/m) | 1000 ln β at 300 K | At 600 K |
| --- | --- | --- | --- | --- | --- | --- | --- | --- |
| Li | 1 | 2.609 | 19.914 | 42.459 | 79.432 | 21 | 17.93 | 4.57 |
| Li | 1 | 2.494 | 26.392 | 44.939 | 80.722 | 35 | 30.01 | 7.71 |
| Li | 1 | 2.537 | 21.950 | 43.080 | 79.749 | 24 | 20.96 | 5.34 |
| Li | 1 | 2.586 | 22.473 | 43.311 | 79.871 | 26 | 22.08 | 5.64 |
| Li | 1 | 2.596 | 19.407 | 42.225 | 79.309 | 19 | 16.79 | 4.27 |
| Li | 1 | 2.517 | 24.440 | 44.258 | 80.373 | 31 | 26.70 | 6.86 |
| Li | 1 | 2.528 | 24.203 | 43.911 | 80.180 | 29 | 25.01 | 6.39 |
| Na | 1 | 2.889 | 12.471 | 40.237 | 78.291 | 27 | 2.35 | 0.59 |
| Na | 1 | 2.855 | 14.720 | 40.753 | 78.553 | 36 | 3.18 | 0.80 |
| Na | 1 | 2.878 | 13.827 | 40.532 | 78.440 | 32 | 2.83 | 0.71 |
| Na | 1 | 2.807 | 12.943 | 40.377 | 78.362 | 29 | 2.58 | 0.65 |
| Na | 1 | 2.888 | 13.746 | 40.510 | 78.429 | 32 | 2.79 | 0.70 |
| Na | 1 | 2.927 | 11.366 | 39.972 | 78.157 | 22 | 1.93 | 0.48 |
| Na | 1 | 2.855 | 11.845 | 40.142 | 78.243 | 25 | 2.20 | 0.55 |
| Na | 1 | 2.824 | 13.637 | 40.540 | 78.445 | 33 | 2.84 | 0.72 |
| Cu | 1 | 2.340 | 9.457 | 39.927 | 78.138 | 59 | 0.69 | 0.17 |
| Cu | 1 | 2.406 | 9.119 | 39.729 | 78.036 | 48 | 0.57 | 0.14 |
| Cu | 1 | 2.412 | 11.061 | 40.107 | 78.227 | 68 | 0.80 | 0.20 |
| Cu | 1 | 2.366 | 10.358 | 39.936 | 78.140 | 59 | 0.69 | 0.17 |
| Cu | 1 | 2.410 | 8.529 | 39.623 | 77.982 | 43 | 0.51 | 0.13 |
| Cu | 1 | 2.330 | 12.465 | 40.577 | 78.469 | 92 | 1.08 | 0.27 |
| Cu | 1 | 2.458 | 8.565 | 39.553 | 77.946 | 39 | 0.46 | 0.12 |
| Cu | 1 | 2.446 | 8.517 | 39.562 | 77.951 | 40 | 0.47 | 0.12 |
| Ga | 1 | 2.366 | 10.963 | 40.196 | 78.274 | 80 | 0.78 | 0.20 |
| Ga | 1 | 2.851 | 6.371 | 39.184 | 77.760 | 23 | 0.22 | 0.06 |
| Ga | 1 | 2.626 | 7.704 | 39.407 | 77.873 | 35 | 0.34 | 0.09 |
| Ga | 1 | 2.844 | 7.027 | 39.271 | 77.804 | 27 | 0.27 | 0.07 |
| Ga | 1 | 2.330 | 12.604 | 40.526 | 78.442 | 98 | 0.96 | 0.24 |
| Ga | 1 | 2.828 | 6.920 | 39.263 | 77.800 | 27 | 0.27 | 0.07 |
| Ga | 1 | 2.418 | 13.571 | 40.709 | 78.533 | 108 | 1.06 | 0.27 |
| Br | 1 | 2.528 | 8.072 | 39.439 | 77.889 | 42 | 0.32 | 0.08 |
| Br | 1 | 2.560 | 8.177 | 39.456 | 77.897 | 43 | 0.32 | 0.08 |
| Br | 1 | 2.406 | 9.205 | 39.687 | 78.014 | 58 | 0.43 | 0.11 |
| Br | 1 | 2.446 | 9.235 | 39.657 | 77.998 | 56 | 0.42 | 0.11 |
| Br | 1 | 2.430 | 7.912 | 39.434 | 77.886 | 42 | 0.31 | 0.08 |
| Br | 1 | 2.470 | 8.514 | 39.579 | 77.960 | 51 | 0.38 | 0.10 |
| Br | 1 | 2.457 | 9.287 | 39.640 | 77.990 | 55 | 0.41 | 0.10 |
| Br | 1 | 2.588 | 8.536 | 39.528 | 77.933 | 48 | 0.36 | 0.09 |
| Br | 1 | 2.410 | 8.709 | 39.581 | 77.960 | 51 | 0.38 | 0.10 |
| Br | 1 | 2.555 | 8.314 | 39.487 | 77.913 | 45 | 0.34 | 0.09 |
| Br | 1 | 2.523 | 8.306 | 39.496 | 77.917 | 46 | 0.34 | 0.09 |
| Br | 1 | 2.488 | 8.813 | 39.570 | 77.954 | 51 | 0.38 | 0.10 |
| Br | 1 | 2.476 | 8.699 | 39.589 | 77.965 | 52 | 0.39 | 0.10 |
| Br | 1 | 2.529 | 8.279 | 39.454 | 77.896 | 43 | 0.32 | 0.08 |
| Br | 1 | 2.414 | 9.557 | 39.730 | 78.035 | 61 | 0.46 | 0.11 |
| Br | 1 | 2.340 | 10.139 | 39.979 | 78.162 | 77 | 0.57 | 0.14 |
| Br | 1 | 2.436 | 10.063 | 39.794 | 78.067 | 65 | 0.49 | 0.12 |
| Br | 1 | 2.496 | 9.012 | 39.616 | 77.977 | 53 | 0.40 | 0.10 |
| Br | 1 | 2.676 | 8.008 | 39.383 | 77.860 | 39 | 0.29 | 0.07 |
| Br | 1 | 2.524 | 8.906 | 39.592 | 77.966 | 52 | 0.39 | 0.10 |
| Br | 1 | 2.586 | 8.338 | 39.473 | 77.906 | 44 | 0.33 | 0.08 |
| Br | 1 | 2.543 | 8.447 | 39.475 | 77.906 | 44 | 0.33 | 0.08 |
| Br | 1 | 2.517 | 8.282 | 39.484 | 77.912 | 45 | 0.34 | 0.08 |
| Br | 1 | 2.373 | 9.215 | 39.685 | 78.013 | 58 | 0.43 | 0.11 |
| Br | 1 | 2.398 | 9.713 | 39.793 | 78.068 | 65 | 0.49 | 0.12 |
| Br | 1 | 2.476 | 9.210 | 39.634 | 77.986 | 55 | 0.41 | 0.10 |
| Br | 1 | 2.458 | 9.069 | 39.627 | 77.983 | 54 | 0.41 | 0.10 |
| Br | 1 | 2.514 | 8.276 | 39.512 | 77.925 | 47 | 0.35 | 0.09 |
| Br | 1 | 2.497 | 9.166 | 39.654 | 77.997 | 56 | 0.42 | 0.11 |
| Br | 1 | 2.537 | 8.318 | 39.488 | 77.913 | 45 | 0.34 | 0.09 |

### Limits

As a test, six supercells were drawn from the harmonic phonons' own distribution of displacements, with zero-point motion. This is the rms force that the harmonic constants miss in them, as a share of the whole, at the first of 100, 300 and 600 K where it passes 40%. The test's supercell is smaller than the phonons', and has harmonic constants of its own. A large share need not shift an element's mean frequency much.

| T (K) | All atoms of F1 | Li | Na | Cu | Ga | Br |
| --- | --- | --- | --- | --- | --- | --- |
| 300 | 48% | 53% | 48% | 56% | 44% | 45% |

The motion is harmonic, so the peaks are symmetric. These values have no error bar of their own. For these phonons DFT's structure of F1 was relaxed afresh in the learned potential, which changed it by 1.3% in volume and up to 0.50 Å in an atom's place. The phonons are those of the result, which can differ from the search's structure too. In F1 48% of the rms force at 300 K isn't harmonic, so its values at that temperature and above are rough. No separate long-range electric term is added to the phonons, so the splitting of longitudinal from transverse optical modes is missing at Γ and rough near it. The Li–Br shell has no clear end, as the next distance after 2.888 Å is 3.084 Å. The Ga–Br shell has no clear end, as the next distance after 2.701 Å is 2.828 Å.

## Optical properties of Na8Li7Ga7Cu8Br30 in polymorph F1

Values are for ordering F1-1 (P1) alone. It stands for 72% of this polymorph's weight at 300 K, which includes any orderings that have no DFT of their own.

#### Set-up

The cell has 60 atoms, and these vectors in Å, which fix the axes x, y and z and all fractional coordinates: a₁ = (10.7358, 0.0353, -0.0485); a₂ = (-4.7519, 11.6593, 0.0291); a₃ = (-1.5167, -6.0862, 11.7443). The ground state is that of r²SCAN+rVV10 in VASP, at 600 eV on a 2×2×2 mesh, with 466 valence electrons.

```
       N       E                     dE             d eps       ncg     rms          rms(c)
DAV:   1    -0.672279258426E+03   -0.67228E+03   -0.10521E+01  5024   0.113E+01    0.601E+00
DAV:   2    -0.672189983933E+03    0.89274E-01   -0.20858E+00  5584   0.128E+01    0.378E+00
DAV:   3    -0.672189888861E+03    0.95072E-04   -0.61100E-01  6848   0.561E+00    0.345E+00
DAV:   4    -0.672210659035E+03   -0.20770E-01   -0.27807E-01  8184   0.145E+00    0.477E+00
DAV:   5    -0.672209552965E+03    0.11061E-02   -0.36575E-02  8400   0.882E-01    0.617E+00
DAV:   6    -0.672232278665E+03   -0.22726E-01   -0.12570E-01  8040   0.154E+00    0.370E+00
DAV:   7    -0.672226540260E+03    0.57384E-02   -0.10725E-01  8192   0.175E+00    0.224E+00
DAV:   8    -0.672230486783E+03   -0.39465E-02   -0.24870E-02  6976   0.378E-01    0.300E+00
DAV:   9    -0.672227583387E+03    0.29034E-02   -0.10924E-02  7640   0.557E-01    0.283E+00
DAV:  10    -0.672223456248E+03    0.41271E-02   -0.12492E-02  7544   0.606E-01    0.793E-01
DAV:  11    -0.672223622000E+03   -0.16575E-03   -0.33700E-03  6832   0.193E-01    0.854E-01
DAV:  12    -0.672223782316E+03   -0.16032E-03   -0.60610E-04  7888   0.551E-02    0.113E+00
DAV:  13    -0.672223944497E+03   -0.16218E-03   -0.32675E-04  5888   0.107E-01    0.132E+00
DAV:  14    -0.672223542461E+03    0.40204E-03   -0.46206E-04  6368   0.972E-02    0.759E-01
DAV:  15    -0.672223621404E+03   -0.78942E-04   -0.25977E-04  5464   0.998E-02    0.854E-01
DAV:  16    -0.672223590802E+03    0.30602E-04   -0.85971E-05  4960   0.365E-02    0.792E-01
DAV:  17    -0.672223508598E+03    0.82203E-04   -0.16916E-05  3696   0.193E-02    0.681E-01
DAV:  18    -0.672223312368E+03    0.19623E-03   -0.31443E-05  3936   0.301E-02    0.440E-01
DAV:  19    -0.672223180768E+03    0.13160E-03   -0.71227E-05  4808   0.261E-02    0.224E-01
DAV:  20    -0.672223185348E+03   -0.45800E-05   -0.21592E-05  3464   0.168E-02
   1 F= -.67222319E+03 E0= -.67222319E+03  d E =-.206405E-39
```

Its density was then held while many empty bands were found on other meshes. ε₂ is the sum of the squared dipoles of all the vertical transitions at each energy, broadened by Gaussians of 0.1 eV, since tetrahedra need too much memory in so large a cell. This treats electrons and holes as independent, so it has no excitons, no local fields and no transitions that need a phonon. These are the optical run's main settings.

```
ENCUT = 600
NBANDS = 636
ISMEAR = 0
SIGMA = 0.1
METAGGA = R2SCAN
LUSE_VDW = True
BPARAM = 11.95
CPARAM = 0.0093
ICHARG = 11
LOPTICS = True
OMEGAMAX = 120
NEDOS = 12001
CSHIFT = 1e-06
```

#### Convergence

On the 2×2×1 mesh VASP's real part begins with the static tensor:

```
  frequency dependent      REAL DIELECTRIC FUNCTION (independent particle, no local field effects) density-density
     E(ev)        X           Y           Z
    0.000000    4.574706    4.438345    4.476424
```

On the 3×3×2 mesh VASP's real part begins with the static tensor:

```
  frequency dependent      REAL DIELECTRIC FUNCTION (independent particle, no local field effects) density-density
     E(ev)        X           Y           Z
    0.000000    4.570963    4.455785    4.550655
```

| Mesh | Distinct points | Bands | Complete to (eV) | Least direct gap (eV) | ε₁(0) along x | Along y | Along z | Mean |
| --- | --- | --- | --- | --- | --- | --- | --- | --- |
| 2×2×1 | 4 | 640 | 22.65 | 1.953 | 4.574 | 4.438 | 4.476 | 4.496 |
| 3×3×2 | 10 | 640 | 22.49 | 1.960 | 4.570 | 4.455 | 4.550 | 4.525 |

A run is complete up to its top band's lowest level, measured from the valence top. VASP rounds the number of bands up to suit its processors, so two meshes can have unlike numbers. The finer mesh is the one used from here on. As a check, the static limit was also summed directly from the dipoles at the mesh's points, as ε = 1 + (8π e²/V) Σ w r²/ΔE, where r² is the squared dipole as a mean over x, y and z, with e² = 14.400 eV Å, V = 1471.67 Å³ and w each point's weight with its spins. That gives 4.525, against 4.526 from VASP. Up to 20 eV, where both runs are complete, this sum is 4.446 on the coarser mesh and 4.475 on the finer. The table shows how this sum and the oscillator strengths build up with the transitions' energy.

| Up to (eV) | ε₁(0) so far | Electrons' worth of strength |
| --- | --- | --- |
| 2 | 1.006 | 0.02 |
| 3 | 1.312 | 2.25 |
| 4 | 1.706 | 7.40 |
| 5 | 2.057 | 14.97 |
| 6 | 2.467 | 28.29 |
| 7 | 2.850 | 45.50 |
| 8 | 3.172 | 64.81 |
| 9 | 3.496 | 89.83 |
| 10 | 3.780 | 117.12 |
| 12 | 4.144 | 163.18 |
| 14 | 4.303 | 191.26 |
| 16 | 4.385 | 210.82 |
| 18 | 4.438 | 227.18 |
| 20 | 4.475 | 241.39 |
| 22 | 4.498 | 251.79 |
| 24 | 4.511 | 259.01 |
| 26 | 4.517 | 262.89 |
| 28 | 4.518 | 263.92 |
| 30 | 4.519 | 264.72 |
| all | 4.525 | 276.15 |

A complete set of bands would give about the cell's 466 electrons, so 190 are missing, all in transitions above 22.49 eV. One electron's strength at the energy ΔE adds (4π e² ħ²/mV)/ΔE² = 0.94 eV²/ΔE² to the static permittivity. So the permittivity here is too low, by at most 190 × 0.94/22.49² = 0.35, and by less as far as those transitions lie higher.

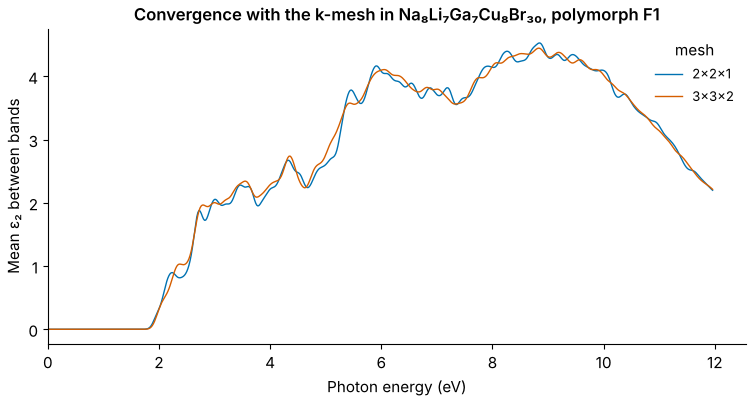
The mean ε₂ of transitions between bands on each k-mesh, as calculated, with no shift and no further smoothing.

#### The gap

The band edges were sought on the finer mesh and in a further run at the held density, at Γ and at the band edges' own points. These are VASP's levels in eV round the gap, where the edges and the least direct gap lie.

```
 k-point     1 :      -0.3333    0.3333    0.0000
  band No.  band energies     occupation
    232       1.5391      2.00000
    233       1.6675      2.00000
    234       3.6277      0.00000
    235       3.9806      0.00000
 k-point     2 :       0.0000    0.3333    0.5000
  band No.  band energies     occupation
    232       1.5788      2.00000
    233       1.6272      2.00000
    234       3.6004      0.00000
    235       3.9191      0.00000
```

So r²SCAN+rVV10 has the valence top at (-0.333, 0.333, 0) and the conduction bottom at (0, 0.333, 0.5), and its gap is 3.6004 − 1.6675 = 1.933 eV. The least direct gap is 1.960 eV, at (-0.333, 0.333, 0).

A semilocal functional tends to make gaps too narrow, so the levels were calculated again in the hybrid HSE06. A gap needs fewer k-points than a spectrum does. It was run at 500 eV on a 2×2×1 mesh, with the band edges' own points added at no weight where the mesh lacks them. r²SCAN was run first with the same settings and no rVV10, to give the starting orbitals and a gap to compare with.

```
 k-point     4 :       0.5000    0.5000    0.0000
  band No.  band energies     occupation
    232       1.5568      2.00000
    233       1.6977      2.00000
    234       3.6553      0.00000
    235       4.0023      0.00000
 k-point     6 :       0.0000    0.3333    0.5000
  band No.  band energies     occupation
    232       1.5995      2.00000
    233       1.6537      2.00000
    234       3.6322      0.00000
    235       3.9465      0.00000
```

Its gap is 3.6322 − 1.6977 = 1.935 eV, and its least direct gap among these few points 1.958 eV. The hybrid then took these settings and cycles.

```
ENCUT = 500
NBANDS = 256
GGA = PE
LHFCALC = True
HFSCREEN = 0.20787
PRECFOCK = Fast
```

```
       N       E                     dE             d eps       ncg     rms          rms(c)
DAV:   1    -0.223665359883E+03   -0.22367E+03   -0.64644E+00  5376   0.224E+01    0.409E+00
DAV:   2    -0.223850511738E+03   -0.18515E+00   -0.27472E+00  3424   0.914E+00    0.494E+00
DAV:   3    -0.223827901376E+03    0.22610E-01   -0.31207E-01  4992   0.358E+00    0.517E+00
DAV:   4    -0.223828866610E+03   -0.96523E-03   -0.11225E-01  4240   0.113E+00    0.438E+00
DAV:   5    -0.223826542734E+03    0.23239E-02   -0.16987E-02  3440   0.847E-01    0.342E+00
DAV:   6    -0.223826011406E+03    0.53133E-03   -0.68520E-03  3344   0.330E-01    0.273E+00
DAV:   7    -0.223825920727E+03    0.90679E-04   -0.15305E-03  2144   0.154E-01
   1 F= -.22382592E+03 E0= -.22382592E+03  d E =-.280780E-32
```

These are its levels at every point that was run.

```
 k-point     1 :       0.0000    0.0000    0.0000
  band No.  band energies     occupation
    232       0.6971      2.00000
    233       0.9072      2.00000
    234       3.8659      0.00000
    235       4.2548      0.00000
 k-point     2 :       0.5000    0.0000    0.0000
  band No.  band energies     occupation
    232       0.6860      2.00000
    233       0.8765      2.00000
    234       3.9540      0.00000
    235       4.1047      0.00000
 k-point     3 :       0.0000    0.5000    0.0000
  band No.  band energies     occupation
    232       0.7265      2.00000
    233       0.8909      2.00000
    234       3.9655      0.00000
    235       4.0020      0.00000
 k-point     4 :       0.5000    0.5000    0.0000
  band No.  band energies     occupation
    232       0.6937      2.00000
    233       0.8977      2.00000
    234       3.8588      0.00000
    235       4.2358      0.00000
 k-point     5 :      -0.3333    0.3333    0.0000
  band No.  band energies     occupation
    232       0.7032      2.00000
    233       0.9027      2.00000
    234       3.8617      0.00000
    235       4.2423      0.00000
 k-point     6 :       0.0000    0.3333    0.5000
  band No.  band energies     occupation
    232       0.7277      2.00000
    233       0.9069      2.00000
    234       3.8308      0.00000
    235       4.1823      0.00000
```

The valence top lies at Γ and the conduction bottom at (0, 0.333, 0.5), so the gap is 3.8308 − 0.9072 = 2.924 eV. Among these points the least direct gap is 2.924 eV, at (0, 0.333, 0.5). At the same settings the hybrid thus changes the gap by +0.989 eV. Those settings, with no rVV10, a lower cutoff and fewer points, take the gap from r²SCAN+rVV10's 1.933 to 1.935 eV, which no error bar here covers. Against the gap of the spectrum's own bands, HSE06's lies 2.9236 − 1.9329 = 0.9907 eV higher. Moving all their empty levels up by that puts their least direct gap at 1.960 + 0.991 = 2.95 eV.

For an error bar both were run again on a 1×1×1 mesh. First r²SCAN, then HSE06:

```
 k-point     2 :      -0.3333    0.3333    0.0000
  band No.  band energies     occupation
    232       1.5611      2.00000
    233       1.6891      2.00000
    234       3.6590      0.00000
    235       4.0084      0.00000
 k-point     3 :       0.0000    0.3333    0.5000
  band No.  band energies     occupation
    232       1.6006      2.00000
    233       1.6488      2.00000
    234       3.6330      0.00000
    235       3.9475      0.00000
```

```
 k-point     2 :      -0.3333    0.3333    0.0000
  band No.  band energies     occupation
    232       0.7035      2.00000
    233       0.9048      2.00000
    234       3.8607      0.00000
    235       4.2404      0.00000
 k-point     3 :       0.0000    0.3333    0.5000
  band No.  band energies     occupation
    232       0.7226      2.00000
    233       0.9030      2.00000
    234       3.8330      0.00000
    235       4.1850      0.00000
```

Here the gaps are 3.6330 − 1.6891 = 1.944 eV and 3.8330 − 0.9048 = 2.928 eV, so the hybrid's change is +0.984 eV. HSE06's gaps on the two meshes differ by |2.9236 − 2.9282| = 0.0046 eV.

Heavy atoms' orbitals make up part of the band edges, so r²SCAN was also run with spinors and spin–orbit coupling, self-consistently on a 2×1×1 mesh with the band edges' own points added. These are the edges without the coupling, and then with it, where each level holds one electron.

```
 k-point     3 :      -0.3333    0.3333    0.0000
  band No.  band energies     occupation
    232       1.5591      2.00000
    233       1.6935      2.00000
    234       3.6582      0.00000
    235       4.0066      0.00000
 k-point     4 :       0.0000    0.3333    0.5000
  band No.  band energies     occupation
    232       1.5994      2.00000
    233       1.6539      2.00000
    234       3.6319      0.00000
    235       3.9462      0.00000
```

```
 k-point     3 :      -0.3333    0.3333    0.0000
  band No.  band energies     occupation
    463       1.5702      1.00000
    464       1.5804      1.00000
    465       1.7055      1.00000
    466       1.7067      1.00000
    467       3.6581      0.00000
    468       3.6595      0.00000
    469       4.0037      0.00000
    470       4.0107      0.00000
 k-point     4 :       0.0000    0.3333    0.5000
  band No.  band energies     occupation
    463       1.6073      1.00000
    464       1.6171      1.00000
    465       1.6640      1.00000
    466       1.6715      1.00000
    467       3.6293      0.00000
    468       3.6359      0.00000
    469       3.9437      0.00000
    470       3.9498      0.00000
```

The gap goes from 3.6319 − 1.6935 = 1.938 eV to 3.6293 − 1.7067 = 1.923 eV, a change of -0.016 eV. Added to HSE06's gap, that gives 2.91 eV. The spectrum below leaves the coupling out.

#### Which transitions are allowed

A transition's oscillator strength along an axis is f = ΔE |r|² / (ħ²/2m), with r the dipole between its two states, read from VASP's file WAVEDER. It is added up over degenerate levels, for one spin. ħ²/2m is 3.810 eV Å². Here and below, physical constants are CODATA's. V1 is the highest filled band and C1 the lowest empty one. Here a transition counts as allowed if f reaches 0.05 along some axis, as forbidden if it stays under 0.001, and as weak in between. These are the lowest at the points of the further run, among those from at most the 11 highest filled bands to at most the 7 lowest empty ones, with r²SCAN+rVV10's own energies.

At (-0.333, 0.333, 0):

| ΔE (eV) | From | To | r² along x, y, z (Å²) | f along x | f along y | f along z | Kind |
| --- | --- | --- | --- | --- | --- | --- | --- |
| 1.960 | V1 (Cu d 77% and Br p 19%) | C1 (Br p 26%, Ga p 22%, Ga s 17% and Cu d 13%) | 0.0139, 0.0081, 0.2104 | 0.0072 | 0.0042 | 0.1083 | allowed |
| 2.089 | V2 (Cu d 77% and Br p 18%) | C1 (Br p 26%, Ga p 22%, Ga s 17% and Cu d 13%) | 0.0787, 0.0475, 0.0274 | 0.0432 | 0.0261 | 0.0150 | weak |
| 2.143 | V3 (Cu d 76% and Br p 18%) | C1 (Br p 26%, Ga p 22%, Ga s 17% and Cu d 13%) | 0.0824, 0.0094, 0.0450 | 0.0464 | 0.0053 | 0.0253 | weak |
| 2.206 | V4 (Cu d 76% and Br p 16%) | C1 (Br p 26%, Ga p 22%, Ga s 17% and Cu d 13%) | 0.0726, 0.0104, 0.1225 | 0.0421 | 0.0060 | 0.0709 | allowed |
| 2.278 | V5 (Cu d 78% and Br p 16%) | C1 (Br p 26%, Ga p 22%, Ga s 17% and Cu d 13%) | 0.0395, 0.0002, 0.1942 | 0.0236 | 0.0001 | 0.1161 | allowed |
| 2.311 | V6 (Cu d 82% and Br p 14%) | C1 (Br p 26%, Ga p 22%, Ga s 17% and Cu d 13%) | 0.0089, 0.0225, 0.0503 | 0.0054 | 0.0136 | 0.0305 | weak |
| 2.313 | V1 (Cu d 77% and Br p 19%) | C2 (Br p 26%, Ga s 22%, Ga p 20% and Cu d 12%) | 0.0200, 0.0062, 0.0391 | 0.0122 | 0.0038 | 0.0237 | weak |
| 2.340 | V7 (Cu d 77% and Br p 15%) | C1 (Br p 26%, Ga p 22%, Ga s 17% and Cu d 13%) | 0.0054, 0.0180, 0.0670 | 0.0033 | 0.0111 | 0.0411 | weak |
| 2.370 | V8 (Cu d 83% and Br p 13%) | C1 (Br p 26%, Ga p 22%, Ga s 17% and Cu d 13%) | 0.0018, 0.0141, 0.0016 | 0.0011 | 0.0088 | 0.0010 | weak |
| 2.420 | V9 (Cu d 74% and Br p 16%) | C1 (Br p 26%, Ga p 22%, Ga s 17% and Cu d 13%) | 0.0634, 0.0073, 0.0106 | 0.0403 | 0.0046 | 0.0067 | weak |
| 2.442 | V2 (Cu d 77% and Br p 18%) | C2 (Br p 26%, Ga s 22%, Ga p 20% and Cu d 12%) | 0.0049, 0.0044, 0.0066 | 0.0031 | 0.0028 | 0.0042 | weak |
| 2.448 | V10 (Cu d 81% and Br p 14%) | C1 (Br p 26%, Ga p 22%, Ga s 17% and Cu d 13%) | 0.0219, 0.0198, 0.0315 | 0.0141 | 0.0127 | 0.0202 | weak |

At (0, 0.333, 0.5):

| ΔE (eV) | From | To | r² along x, y, z (Å²) | f along x | f along y | f along z | Kind |
| --- | --- | --- | --- | --- | --- | --- | --- |
| 1.973 | V1 (Cu d 78% and Br p 18%) | C1 (Br p 24%, Ga p 22%, Ga s 17% and Cu d 14%) | 0.0163, 0.0205, 0.0337 | 0.0085 | 0.0106 | 0.0175 | weak |
| 2.022 | V2 (Cu d 74% and Br p 19%) | C1 (Br p 24%, Ga p 22%, Ga s 17% and Cu d 14%) | 0.0978, 0.0038, 0.1625 | 0.0519 | 0.0020 | 0.0862 | allowed |
| 2.101 | V3 (Cu d 77% and Br p 18%) | C1 (Br p 24%, Ga p 22%, Ga s 17% and Cu d 14%) | 0.0686, 0.0179, 0.0603 | 0.0379 | 0.0099 | 0.0333 | weak |
| 2.127 | V4 (Cu d 75% and Br p 20%) | C1 (Br p 24%, Ga p 22%, Ga s 17% and Cu d 14%) | 0.1501, 0.0048, 0.0168 | 0.0838 | 0.0027 | 0.0094 | allowed |
| 2.218 | V5 (Cu d 74% and Br p 18%) | C1 (Br p 24%, Ga p 22%, Ga s 17% and Cu d 14%) | 0.0440, 0.0170, 0.0123 | 0.0256 | 0.0099 | 0.0072 | weak |
| 2.268 | V6 (Cu d 79% and Br p 15%) | C1 (Br p 24%, Ga p 22%, Ga s 17% and Cu d 14%) | 0.0016, 0.0253, 0.0567 | 0.0010 | 0.0151 | 0.0337 | weak |
| 2.292 | V1 (Cu d 78% and Br p 18%) | C2 (Br p 24%, Ga s 23%, Ga p 19% and Cu d 10%) | 0.0226, 0.0591, 0.0017 | 0.0136 | 0.0355 | 0.0010 | weak |
| 2.306 | V7 (Cu d 80% and Br p 15%) | C1 (Br p 24%, Ga p 22%, Ga s 17% and Cu d 14%) | 0.0550, 0.0105, 0.0029 | 0.0333 | 0.0063 | 0.0017 | weak |
| 2.340 | V2 (Cu d 74% and Br p 19%) | C2 (Br p 24%, Ga s 23%, Ga p 19% and Cu d 10%) | 0.0013, 0.0275, 0.0179 | 0.0008 | 0.0169 | 0.0110 | weak |
| 2.349 | V8 (Cu d 83% and Br p 13%) | C1 (Br p 24%, Ga p 22%, Ga s 17% and Cu d 14%) | 0.0125, 0.0017, 0.1476 | 0.0077 | 0.0010 | 0.0910 | allowed |
| 2.420 | V3 (Cu d 77% and Br p 18%) | C2 (Br p 24%, Ga s 23%, Ga p 19% and Cu d 10%) | 0.0275, 0.0458, 0.0143 | 0.0175 | 0.0291 | 0.0091 | weak |
| 2.425 | V9 (Cu d 79% and Br p 15%) | C1 (Br p 24%, Ga p 22%, Ga s 17% and Cu d 14%) | 0.1404, 0.0035, 0.0238 | 0.0894 | 0.0022 | 0.0151 | allowed |

At Γ:

| ΔE (eV) | From | To | r² along x, y, z (Å²) | f along x | f along y | f along z | Kind |
| --- | --- | --- | --- | --- | --- | --- | --- |
| 1.978 | V1 (Cu d 78% and Br p 18%) | C1 (Br p 25%, Ga p 21%, Ga s 18% and Cu d 12%) | 0.0011, 0.0041, 0.3383 | 0.0006 | 0.0022 | 0.1756 | allowed |
| 2.091 | V2 (Cu d 78% and Br p 18%) | C1 (Br p 25%, Ga p 21%, Ga s 18% and Cu d 12%) | 0.0514, 0.0155, 0.0428 | 0.0282 | 0.0085 | 0.0235 | weak |
| 2.155 | V3 (Cu d 75% and Br p 18%) | C1 (Br p 25%, Ga p 21%, Ga s 18% and Cu d 12%) | 0.0524, 0.0650, 0.0103 | 0.0296 | 0.0368 | 0.0058 | weak |
| 2.205 | V4 (Cu d 72% and Br p 18%) | C1 (Br p 25%, Ga p 21%, Ga s 18% and Cu d 12%) | 0.0959, 0.0012, 0.2126 | 0.0555 | 0.0007 | 0.1230 | allowed |
| 2.236 | V5 (Cu d 75% and Br p 17%) | C1 (Br p 25%, Ga p 21%, Ga s 18% and Cu d 12%) | 0.1341, 0.0006, 0.0314 | 0.0787 | 0.0004 | 0.0184 | allowed |
| 2.283 | V6 (Cu d 80% and Br p 15%) | C1 (Br p 25%, Ga p 21%, Ga s 18% and Cu d 12%) | 0.0005, 0.0338, 0.0667 | 0.0003 | 0.0203 | 0.0400 | weak |
| 2.337 | V7 (Cu d 78% and Br p 16%) | C1 (Br p 25%, Ga p 21%, Ga s 18% and Cu d 12%) | 0.0115, 0.0020, 0.2236 | 0.0071 | 0.0012 | 0.1372 | allowed |
| 2.339 | V1 (Cu d 78% and Br p 18%) | C2 (Br p 26%, Ga s 22%, Ga p 20% and Cu d 11%) | 0.0015, 0.0002, 0.0480 | 0.0009 | 0.0001 | 0.0295 | weak |
| 2.398 | V8 (Cu d 85% and Br p 12%) | C1 (Br p 25%, Ga p 21%, Ga s 18% and Cu d 12%) | 0.0027, 0.0044, 0.0049 | 0.0017 | 0.0028 | 0.0031 | weak |
| 2.407 | V9 (Cu d 77% and Br p 17%) | C1 (Br p 25%, Ga p 21%, Ga s 18% and Cu d 12%) | 0.0220, 0.0015, 0.0042 | 0.0139 | 0.0009 | 0.0026 | weak |
| 2.452 | V2 (Cu d 78% and Br p 18%) | C2 (Br p 26%, Ga s 22%, Ga p 20% and Cu d 11%) | 0.0012, 0.0001, 0.0015 | 0.0008 | 0.0000 | 0.0010 | forbidden |
| 2.479 | V10 (Cu d 81% and Br p 14%) | C1 (Br p 25%, Ga p 21%, Ga s 18% and Cu d 12%) | 0.0008, 0.0092, 0.0150 | 0.0005 | 0.0060 | 0.0098 | weak |

The lowest transition, at (-0.333, 0.333, 0), goes from Cu d 77% and Br p 19% to Br p 26%, Ga p 22%, Ga s 17% and Cu d 13%. It is allowed, with f = 0.108 along z.

#### The spectrum

These are rows of VASP's imaginary part, every 0.1 eV and then every 0.5, on the 3×3×2 mesh, from just under the gap, before any shift.

```
  frequency dependent IMAGINARY DIELECTRIC FUNCTION (independent particle, no local field effects) density-density
     E(ev)      X         Y         Z
    1.700000    0.000019    0.000017    0.000176
    1.800000    0.002019    0.001786    0.014275
    1.900000    0.042514    0.031619    0.192256
    2.000000    0.241614    0.127769    0.586095
    2.100000    0.553507    0.204502    0.755463
    2.200000    0.754866    0.311953    1.000453
    2.300000    0.891552    0.464513    1.520561
    2.400000    1.104690    0.511680    1.434721
    2.500000    1.316956    0.571674    1.282130
    2.600000    1.467099    0.981644    1.499197
    2.700000    1.904572    1.710605    1.844358
    2.800000    2.180972    1.747140    1.985164
    2.900000    2.268706    1.483230    2.055666
    3.000000    2.566819    1.471873    1.965623
    3.100000    2.730056    1.608445    1.579774
    3.200000    2.921168    1.860826    1.417093
    3.300000    2.584510    2.090465    1.665141
    3.400000    2.271003    2.114255    2.329542
    3.500000    2.469830    2.038719    2.520313
    3.600000    2.466918    2.218119    2.273513
    3.700000    2.209345    2.301874    1.873873
    3.800000    2.158128    2.333119    1.776584
    3.900000    2.232161    2.476722    1.841744
    4.000000    2.317473    2.510599    2.046490
    4.100000    2.417655    2.387637    2.212740
    4.200000    2.449231    2.544283    2.277154
    4.300000    2.515994    3.111210    2.369075
    4.400000    2.568308    3.107379    2.391486
    4.500000    2.480146    2.546042    2.228185
    4.600000    2.151797    2.367165    2.202854
    4.700000    2.174352    2.406605    2.395011
    4.800000    2.541586    2.562374    2.554872
    4.900000    2.538581    2.696422    2.638837
    5.000000    2.602445    2.842141    2.850370
    5.100000    2.826430    3.030185    3.058767
    5.200000    3.043568    3.174254    3.171084
    5.300000    3.161052    3.640381    3.340635
    5.400000    3.397796    3.741708    3.580378
    5.500000    3.387036    3.546278    3.729414
    5.600000    3.349335    3.647006    3.774469
    5.700000    3.423182    3.881649    3.930025
    5.800000    3.648062    4.111360    4.066893
    5.900000    3.774992    4.245818    4.182090
    6.000000    3.698062    4.337183    4.247423
    6.100000    3.542775    4.359212    4.354598
    6.200000    3.505497    4.287282    4.294739
    6.300000    3.592122    4.274570    4.199429
    6.400000    3.614205    4.106897    4.157255
    6.500000    3.546148    3.901995    4.074402
    6.600000    3.555431    3.798744    3.977715
    6.700000    3.639605    3.760748    3.876770
    6.800000    3.815609    3.843329    3.784249
    6.900000    3.822146    3.885996    3.669350
    7.000000    3.852459    3.868510    3.689573
    7.100000    3.820400    3.849139    3.562846
    7.200000    3.679896    3.777835    3.477434
    7.300000    3.649441    3.661845    3.393618
    7.400000    3.694232    3.611315    3.453305
    7.500000    3.710272    3.584364    3.549754
    7.600000    3.837466    3.768060    3.708931
    7.700000    3.924104    3.882970    4.029391
    7.800000    3.949340    3.903401    4.074318
    7.900000    4.029150    4.039978    4.013677
    8.000000    4.160296    4.182457    4.138445
    8.100000    4.305396    4.183994    4.169249
    8.200000    4.409858    4.180354    4.114586
    8.300000    4.534321    4.262001    4.087175
    8.400000    4.561695    4.312486    4.097043
    8.500000    4.591704    4.297519    4.224930
    8.600000    4.577412    4.239627    4.241191
    8.700000    4.625925    4.200068    4.246816
    8.800000    4.543572    4.384497    4.366244
    8.900000    4.532402    4.393175    4.312141
    9.000000    4.353345    4.310047    4.279411
    9.100000    4.358907    4.293936    4.340694
    9.200000    4.412570    4.324855    4.389785
    9.300000    4.351916    4.283570    4.332044
    9.400000    4.299290    4.158617    4.220025
    9.500000    4.347546    4.103477    4.235287
    9.600000    4.372409    4.125556    4.304656
    9.700000    4.257082    4.024352    4.211039
    9.800000    4.114216    4.030671    4.166976
    9.900000    4.038390    4.073290    4.182468
   10.000000    3.969622    3.953094    4.127354
   10.100000    3.850984    3.820109    4.090322
   10.200000    3.737254    3.784863    4.012703
   10.300000    3.612614    3.733052    3.945644
   10.400000    3.563276    3.721396    3.836736
   10.500000    3.443673    3.643709    3.709317
   10.600000    3.368788    3.555480    3.537799
   10.700000    3.332788    3.440718    3.455612
   10.800000    3.268894    3.329802    3.381994
   10.900000    3.215139    3.241769    3.206296
   11.000000    3.133146    3.178850    3.106301
   11.100000    3.017459    3.085104    3.016658
   11.200000    2.911847    2.986258    2.926833
   11.300000    2.795450    2.848795    2.804556
   11.400000    2.746575    2.750414    2.712884
   11.500000    2.660361    2.629248    2.613066
   11.600000    2.564503    2.478775    2.501238
   11.700000    2.454007    2.362832    2.401392
   11.800000    2.376161    2.266263    2.324716
   11.900000    2.300717    2.210399    2.261540
   12.000000    2.198952    2.156883    2.190605
   12.500000    1.814344    1.869035    1.825974
   13.000000    1.573783    1.571754    1.558026
   13.500000    1.364966    1.361162    1.324830
   14.000000    1.212275    1.169161    1.186614
   14.500000    1.054483    1.060910    1.069839
   15.000000    0.957682    0.948663    0.933538
   15.500000    0.870152    0.866673    0.842618
   16.000000    0.797488    0.808552    0.785107
   16.500000    0.741018    0.732672    0.730263
   17.000000    0.711021    0.702097    0.704691
   17.500000    0.673514    0.682666    0.663373
   18.000000    0.647557    0.644665    0.630696
   18.500000    0.642851    0.632380    0.619217
   19.000000    0.559555    0.549584    0.543171
   19.500000    0.484301    0.478919    0.482850
   20.000000    0.445710    0.445381    0.443522
   20.500000    0.393194    0.392211    0.416070
   21.000000    0.359763    0.359598    0.370261
   21.500000    0.320009    0.332469    0.330238
   22.000000    0.288931    0.297281    0.300080
```

Every transition under 30 eV was moved up by the 0.991 eV that brings the gap to HSE06's, with its dipole kept, and ε₁ was found again. That takes the mean static permittivity from 4.53 to 4.02, with principal values from 3.91 to 4.12.

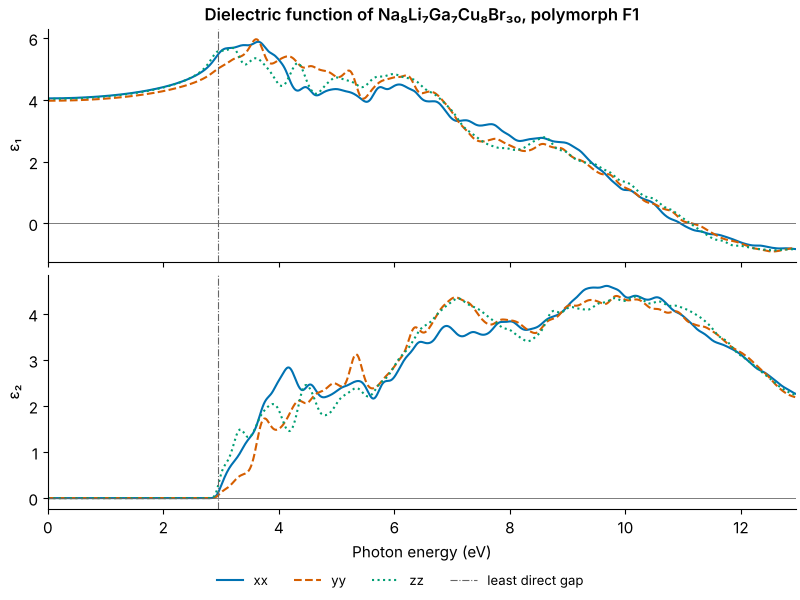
The real (top) and imaginary (bottom) diagonal parts of the dielectric tensor from independent transitions in r²SCAN+rVV10, moved up by 0.99 eV to HSE06's gap, smoothed by 0.05 eV.

The table gives the tensor that results, in the axes above, each value as a mean over 0.02 eV. The complex index is n + ik = √ε, the absorption coefficient is α = 4πk/λ, and the reflectance face on is |(√ε − 1)/(√ε + 1)|². In the table n, k and α are those of the mean of the tensor's diagonal, and R is the mean over its three principal polarisations.

| Energy (eV) | ε₁ xx | ε₁ yy | ε₁ zz | ε₁ xy | ε₁ xz | ε₁ yz | ε₂ xx | ε₂ yy | ε₂ zz | ε₂ xy | ε₂ xz | ε₂ yz | n | k | α (1/µm) | R (%) |
| --- | --- | --- | --- | --- | --- | --- | --- | --- | --- | --- | --- | --- | --- | --- | --- | --- |
| 0.0 | 4.05 | 3.98 | 4.04 | 0.09 | 0.03 | -0.01 | 0.00 | 0.00 | 0.00 | 0.00 | 0.00 | 0.00 | 2.005 | 0.000 | 0.00 | 11.2 |
| 0.5 | 4.07 | 3.99 | 4.05 | 0.10 | 0.03 | -0.01 | 0.00 | 0.00 | 0.00 | 0.00 | 0.00 | 0.00 | 2.010 | 0.000 | 0.00 | 11.3 |
| 1.0 | 4.13 | 4.04 | 4.11 | 0.10 | 0.04 | -0.01 | 0.00 | 0.00 | 0.00 | 0.00 | 0.00 | 0.00 | 2.024 | 0.000 | 0.00 | 11.5 |
| 1.5 | 4.24 | 4.14 | 4.22 | 0.11 | 0.04 | 0.00 | 0.00 | 0.00 | 0.00 | 0.00 | 0.00 | 0.00 | 2.049 | 0.000 | 0.00 | 11.8 |
| 2.0 | 4.42 | 4.29 | 4.40 | 0.13 | 0.06 | 0.00 | 0.00 | 0.00 | 0.00 | 0.00 | 0.00 | 0.00 | 2.090 | 0.000 | 0.00 | 12.4 |
| 2.1 | 4.47 | 4.33 | 4.45 | 0.14 | 0.06 | 0.00 | 0.00 | 0.00 | 0.00 | 0.00 | 0.00 | 0.00 | 2.101 | 0.000 | 0.00 | 12.6 |
| 2.2 | 4.52 | 4.37 | 4.51 | 0.15 | 0.07 | 0.01 | 0.00 | 0.00 | 0.00 | 0.00 | 0.00 | 0.00 | 2.114 | 0.000 | 0.00 | 12.8 |
| 2.3 | 4.58 | 4.42 | 4.58 | 0.16 | 0.08 | 0.01 | 0.00 | 0.00 | 0.00 | 0.00 | 0.00 | 0.00 | 2.128 | 0.000 | 0.00 | 13.0 |
| 2.4 | 4.65 | 4.48 | 4.65 | 0.17 | 0.09 | 0.01 | 0.00 | 0.00 | 0.00 | 0.00 | 0.00 | 0.00 | 2.143 | 0.000 | 0.00 | 13.2 |
| 2.5 | 4.73 | 4.54 | 4.74 | 0.18 | 0.10 | 0.02 | 0.00 | 0.00 | 0.00 | 0.00 | 0.00 | 0.00 | 2.161 | 0.000 | 0.00 | 13.5 |
| 2.6 | 4.83 | 4.61 | 4.85 | 0.19 | 0.11 | 0.02 | 0.00 | 0.00 | 0.00 | 0.00 | 0.00 | 0.00 | 2.183 | 0.000 | 0.00 | 13.8 |
| 2.7 | 4.95 | 4.70 | 5.00 | 0.21 | 0.14 | 0.03 | 0.00 | 0.00 | 0.00 | 0.00 | 0.00 | 0.00 | 2.210 | 0.000 | 0.00 | 14.2 |
| 2.8 | 5.11 | 4.81 | 5.23 | 0.24 | 0.19 | 0.04 | 0.00 | 0.00 | 0.00 | 0.00 | 0.00 | 0.00 | 2.247 | 0.000 | 0.00 | 14.7 |
| 2.9 | 5.35 | 4.96 | 5.54 | 0.29 | 0.27 | 0.05 | 0.00 | 0.00 | 0.00 | 0.00 | 0.00 | 0.00 | 2.299 | 0.000 | 0.00 | 15.5 |
| 3.0 | 5.61 | 5.08 | 5.61 | 0.35 | 0.28 | 0.12 | 0.27 | 0.14 | 0.61 | 0.06 | 0.21 | -0.04 | 2.332 | 0.073 | 2.21 | 16.0 |
| 3.1 | 5.69 | 5.18 | 5.59 | 0.37 | 0.16 | 0.22 | 0.57 | 0.21 | 0.76 | 0.15 | 0.32 | 0.06 | 2.345 | 0.110 | 3.46 | 16.3 |
| 3.2 | 5.68 | 5.32 | 5.74 | 0.36 | 0.02 | 0.17 | 0.76 | 0.33 | 1.06 | 0.22 | 0.30 | 0.21 | 2.368 | 0.151 | 4.91 | 16.7 |
| 3.3 | 5.74 | 5.39 | 5.48 | 0.32 | 0.00 | 0.10 | 0.91 | 0.47 | 1.55 | 0.30 | 0.22 | 0.25 | 2.361 | 0.207 | 6.93 | 16.8 |
| 3.4 | 5.79 | 5.46 | 5.08 | 0.23 | -0.01 | 0.01 | 1.15 | 0.52 | 1.40 | 0.32 | 0.25 | 0.33 | 2.343 | 0.219 | 7.54 | 16.6 |
| 3.5 | 5.76 | 5.72 | 5.26 | 0.26 | -0.10 | -0.19 | 1.32 | 0.59 | 1.29 | 0.23 | 0.20 | 0.32 | 2.372 | 0.224 | 7.96 | 17.0 |
| 3.6 | 5.88 | 6.05 | 5.39 | 0.44 | -0.09 | -0.32 | 1.49 | 1.06 | 1.54 | 0.42 | 0.07 | 0.07 | 2.420 | 0.282 | 10.29 | 17.8 |
| 3.7 | 5.88 | 5.76 | 5.25 | 0.17 | 0.11 | -0.07 | 1.94 | 1.73 | 1.84 | 0.75 | -0.02 | -0.17 | 2.403 | 0.382 | 14.34 | 18.1 |
| 3.8 | 5.58 | 5.21 | 5.05 | -0.22 | 0.30 | 0.22 | 2.19 | 1.72 | 1.98 | 0.54 | 0.24 | 0.00 | 2.336 | 0.420 | 16.18 | 17.4 |
| 3.9 | 5.50 | 5.17 | 4.79 | -0.13 | 0.12 | 0.22 | 2.31 | 1.48 | 2.07 | 0.27 | 0.53 | 0.32 | 2.309 | 0.423 | 16.71 | 17.1 |
| 4.0 | 5.30 | 5.30 | 4.47 | 0.01 | -0.18 | -0.06 | 2.57 | 1.49 | 1.95 | 0.30 | 0.52 | 0.48 | 2.284 | 0.438 | 17.76 | 17.0 |
| 4.1 | 5.08 | 5.40 | 4.45 | -0.02 | -0.30 | -0.23 | 2.77 | 1.63 | 1.55 | 0.40 | 0.36 | 0.34 | 2.273 | 0.436 | 18.13 | 16.8 |
| 4.2 | 4.56 | 5.43 | 4.85 | -0.14 | -0.31 | -0.19 | 2.87 | 1.87 | 1.41 | 0.41 | 0.25 | 0.32 | 2.269 | 0.452 | 19.24 | 17.0 |
| 4.3 | 4.27 | 5.27 | 5.25 | -0.22 | -0.26 | -0.31 | 2.54 | 2.11 | 1.74 | 0.36 | 0.21 | 0.44 | 2.269 | 0.470 | 20.47 | 17.1 |
| 4.4 | 4.37 | 5.03 | 5.08 | -0.25 | -0.32 | -0.61 | 2.29 | 2.11 | 2.40 | 0.22 | 0.24 | 0.39 | 2.254 | 0.502 | 22.40 | 17.1 |
| 4.5 | 4.44 | 5.09 | 4.51 | -0.16 | -0.38 | -0.78 | 2.47 | 2.03 | 2.48 | 0.22 | 0.18 | 0.05 | 2.225 | 0.524 | 23.88 | 16.8 |
| 4.6 | 4.15 | 5.10 | 4.20 | -0.23 | -0.42 | -0.62 | 2.44 | 2.23 | 2.23 | 0.22 | 0.17 | -0.25 | 2.182 | 0.527 | 24.59 | 16.2 |
| 4.7 | 4.15 | 4.97 | 4.22 | -0.23 | -0.57 | -0.45 | 2.21 | 2.30 | 1.85 | 0.17 | 0.02 | -0.30 | 2.166 | 0.490 | 23.34 | 15.6 |
| 4.8 | 4.29 | 4.95 | 4.48 | -0.28 | -0.47 | -0.38 | 2.18 | 2.35 | 1.79 | 0.12 | -0.22 | -0.33 | 2.191 | 0.481 | 23.41 | 15.8 |
| 4.9 | 4.34 | 4.89 | 4.65 | -0.24 | -0.30 | -0.30 | 2.24 | 2.48 | 1.85 | -0.03 | -0.23 | -0.40 | 2.207 | 0.497 | 24.66 | 16.1 |
| 5.0 | 4.37 | 4.72 | 4.75 | -0.04 | -0.24 | -0.13 | 2.33 | 2.49 | 2.06 | -0.09 | -0.23 | -0.40 | 2.210 | 0.519 | 26.31 | 16.4 |
| 5.1 | 4.31 | 4.78 | 4.68 | 0.10 | -0.17 | -0.07 | 2.42 | 2.39 | 2.22 | 0.12 | -0.19 | -0.30 | 2.206 | 0.531 | 27.43 | 16.4 |
| 5.2 | 4.27 | 5.01 | 4.63 | -0.04 | -0.19 | -0.09 | 2.45 | 2.59 | 2.28 | 0.28 | -0.15 | -0.27 | 2.223 | 0.549 | 28.94 | 16.8 |
| 5.3 | 4.20 | 4.78 | 4.57 | -0.15 | -0.19 | -0.09 | 2.53 | 3.16 | 2.39 | 0.25 | -0.20 | -0.35 | 2.212 | 0.609 | 32.74 | 17.2 |
| 5.4 | 4.08 | 4.06 | 4.41 | -0.22 | -0.17 | 0.08 | 2.56 | 3.05 | 2.38 | 0.25 | -0.23 | -0.35 | 2.138 | 0.623 | 34.07 | 16.5 |
| 5.5 | 3.91 | 4.04 | 4.44 | -0.34 | -0.12 | 0.16 | 2.44 | 2.50 | 2.21 | 0.19 | -0.25 | -0.21 | 2.110 | 0.565 | 31.50 | 15.6 |
| 5.6 | 4.01 | 4.31 | 4.66 | -0.39 | -0.10 | 0.10 | 2.14 | 2.37 | 2.22 | 0.04 | -0.25 | -0.09 | 2.145 | 0.523 | 29.66 | 15.6 |
| 5.7 | 4.41 | 4.52 | 4.77 | -0.32 | -0.04 | 0.06 | 2.21 | 2.42 | 2.42 | -0.09 | -0.30 | -0.10 | 2.203 | 0.533 | 30.82 | 16.4 |
| 5.8 | 4.41 | 4.65 | 4.75 | -0.22 | 0.08 | 0.07 | 2.54 | 2.57 | 2.55 | -0.16 | -0.23 | -0.03 | 2.221 | 0.576 | 33.84 | 17.0 |
| 5.9 | 4.33 | 4.67 | 4.82 | -0.08 | 0.03 | -0.05 | 2.53 | 2.71 | 2.66 | -0.14 | -0.14 | 0.00 | 2.226 | 0.591 | 35.36 | 17.2 |
| 6.0 | 4.47 | 4.75 | 4.85 | -0.03 | -0.01 | -0.10 | 2.62 | 2.86 | 2.87 | -0.05 | -0.20 | -0.11 | 2.252 | 0.617 | 37.55 | 17.8 |
| 6.1 | 4.52 | 4.73 | 4.78 | -0.06 | 0.10 | -0.02 | 2.85 | 3.03 | 3.07 | 0.05 | -0.24 | -0.19 | 2.261 | 0.660 | 40.82 | 18.3 |
| 6.2 | 4.43 | 4.83 | 4.71 | -0.19 | 0.23 | 0.06 | 3.07 | 3.21 | 3.19 | 0.03 | -0.14 | -0.16 | 2.267 | 0.696 | 43.76 | 18.8 |
| 6.3 | 4.34 | 4.69 | 4.70 | -0.18 | 0.21 | 0.10 | 3.17 | 3.67 | 3.36 | -0.10 | 0.13 | -0.09 | 2.267 | 0.750 | 47.92 | 19.3 |
| 6.4 | 4.21 | 4.25 | 4.60 | -0.09 | -0.07 | 0.08 | 3.40 | 3.72 | 3.59 | -0.14 | 0.17 | 0.04 | 2.234 | 0.799 | 51.86 | 19.5 |
| 6.5 | 3.98 | 4.22 | 4.40 | 0.00 | -0.17 | -0.10 | 3.38 | 3.56 | 3.74 | -0.09 | 0.05 | 0.02 | 2.202 | 0.808 | 53.25 | 19.2 |
| 6.6 | 3.95 | 4.29 | 4.28 | -0.03 | -0.24 | -0.04 | 3.36 | 3.68 | 3.79 | -0.01 | -0.07 | -0.10 | 2.200 | 0.820 | 54.86 | 19.3 |
| 6.7 | 3.98 | 4.24 | 4.19 | -0.09 | -0.20 | -0.05 | 3.44 | 3.90 | 3.94 | -0.01 | -0.19 | -0.02 | 2.205 | 0.852 | 57.89 | 19.8 |
| 6.8 | 3.87 | 4.07 | 4.03 | -0.09 | -0.19 | -0.09 | 3.67 | 4.12 | 4.07 | -0.11 | -0.29 | -0.08 | 2.191 | 0.902 | 62.14 | 20.3 |
| 6.9 | 3.60 | 3.84 | 3.85 | 0.02 | -0.01 | -0.07 | 3.76 | 4.24 | 4.18 | -0.10 | -0.43 | -0.09 | 2.157 | 0.942 | 65.87 | 20.5 |
| 7.0 | 3.37 | 3.62 | 3.65 | 0.02 | 0.18 | -0.10 | 3.68 | 4.35 | 4.27 | -0.05 | -0.31 | -0.07 | 2.118 | 0.968 | 68.71 | 20.5 |
| 7.1 | 3.31 | 3.30 | 3.39 | 0.05 | 0.15 | -0.20 | 3.53 | 4.37 | 4.37 | -0.02 | -0.19 | -0.15 | 2.074 | 0.986 | 70.93 | 20.4 |
| 7.2 | 3.35 | 3.11 | 3.11 | 0.03 | 0.12 | -0.12 | 3.51 | 4.28 | 4.28 | 0.06 | -0.20 | -0.34 | 2.040 | 0.986 | 71.94 | 20.1 |
| 7.3 | 3.33 | 2.89 | 2.97 | -0.05 | 0.20 | 0.09 | 3.59 | 4.25 | 4.19 | 0.07 | -0.22 | -0.31 | 2.014 | 0.996 | 73.68 | 20.1 |
| 7.4 | 3.20 | 2.71 | 2.84 | -0.12 | 0.26 | 0.11 | 3.62 | 4.08 | 4.15 | 0.02 | -0.13 | -0.18 | 1.978 | 0.998 | 74.88 | 19.9 |
| 7.5 | 3.16 | 2.64 | 2.69 | -0.12 | 0.25 | 0.09 | 3.54 | 3.90 | 4.07 | -0.09 | -0.05 | -0.16 | 1.950 | 0.985 | 74.87 | 19.4 |
| 7.6 | 3.20 | 2.67 | 2.57 | -0.02 | 0.20 | 0.09 | 3.56 | 3.79 | 3.97 | -0.14 | -0.02 | -0.13 | 1.939 | 0.972 | 74.86 | 19.1 |
| 7.7 | 3.23 | 2.74 | 2.51 | 0.05 | 0.20 | 0.08 | 3.66 | 3.76 | 3.87 | -0.09 | -0.02 | -0.13 | 1.941 | 0.970 | 75.67 | 19.1 |
| 7.8 | 3.11 | 2.74 | 2.44 | 0.07 | 0.21 | 0.08 | 3.83 | 3.86 | 3.78 | -0.06 | 0.03 | -0.11 | 1.934 | 0.989 | 78.16 | 19.4 |
| 7.9 | 2.95 | 2.61 | 2.45 | 0.09 | 0.16 | 0.08 | 3.82 | 3.88 | 3.68 | -0.02 | 0.06 | -0.13 | 1.911 | 0.992 | 79.46 | 19.2 |
| 8.0 | 2.86 | 2.53 | 2.41 | 0.07 | 0.16 | 0.09 | 3.85 | 3.87 | 3.67 | 0.02 | 0.08 | -0.10 | 1.898 | 1.001 | 81.13 | 19.3 |
| 8.1 | 2.69 | 2.44 | 2.38 | 0.10 | 0.10 | 0.05 | 3.80 | 3.84 | 3.55 | 0.03 | 0.12 | -0.13 | 1.870 | 0.998 | 81.93 | 19.0 |
| 8.2 | 2.66 | 2.35 | 2.41 | 0.09 | 0.05 | 0.13 | 3.68 | 3.77 | 3.48 | 0.12 | 0.08 | -0.17 | 1.854 | 0.982 | 81.60 | 18.6 |
| 8.3 | 2.73 | 2.35 | 2.51 | 0.00 | 0.06 | 0.19 | 3.65 | 3.66 | 3.39 | 0.13 | 0.08 | -0.09 | 1.857 | 0.960 | 80.74 | 18.3 |
| 8.4 | 2.74 | 2.40 | 2.66 | -0.03 | 0.00 | 0.16 | 3.68 | 3.59 | 3.46 | 0.09 | 0.07 | -0.03 | 1.874 | 0.954 | 81.25 | 18.3 |
| 8.5 | 2.77 | 2.55 | 2.72 | -0.03 | -0.01 | 0.13 | 3.73 | 3.60 | 3.56 | 0.09 | -0.01 | -0.01 | 1.897 | 0.956 | 82.38 | 18.5 |
| 8.6 | 2.77 | 2.59 | 2.82 | -0.03 | 0.05 | 0.09 | 3.85 | 3.79 | 3.74 | 0.08 | -0.05 | 0.01 | 1.924 | 0.986 | 85.95 | 19.2 |
| 8.7 | 2.68 | 2.48 | 2.69 | -0.05 | 0.11 | 0.06 | 3.93 | 3.89 | 4.06 | 0.12 | 0.00 | -0.02 | 1.919 | 1.031 | 90.95 | 19.9 |
| 8.8 | 2.65 | 2.45 | 2.40 | -0.11 | 0.08 | 0.07 | 3.96 | 3.91 | 4.07 | 0.09 | 0.02 | -0.06 | 1.897 | 1.049 | 93.52 | 20.1 |
| 8.9 | 2.63 | 2.45 | 2.38 | -0.11 | 0.12 | 0.13 | 4.03 | 4.05 | 4.02 | 0.05 | 0.01 | -0.03 | 1.901 | 1.061 | 95.70 | 20.3 |
| 9.0 | 2.61 | 2.29 | 2.30 | -0.12 | 0.12 | 0.08 | 4.18 | 4.20 | 4.15 | 0.04 | 0.07 | 0.01 | 1.899 | 1.099 | 100.25 | 21.0 |
| 9.1 | 2.48 | 2.12 | 2.11 | -0.14 | 0.10 | 0.09 | 4.31 | 4.18 | 4.15 | 0.01 | 0.07 | -0.02 | 1.872 | 1.126 | 103.81 | 21.3 |
| 9.2 | 2.39 | 2.07 | 2.04 | -0.12 | 0.13 | 0.07 | 4.42 | 4.18 | 4.11 | -0.07 | 0.12 | 0.04 | 1.861 | 1.139 | 106.19 | 21.5 |
| 9.3 | 2.19 | 1.98 | 1.96 | -0.05 | 0.05 | 0.01 | 4.55 | 4.27 | 4.09 | -0.08 | 0.19 | -0.01 | 1.846 | 1.166 | 109.94 | 21.9 |
| 9.4 | 2.00 | 1.82 | 1.97 | 0.00 | -0.03 | 0.06 | 4.57 | 4.32 | 4.10 | -0.05 | 0.14 | -0.03 | 1.826 | 1.186 | 112.96 | 22.2 |
| 9.5 | 1.82 | 1.68 | 1.90 | 0.01 | -0.02 | 0.05 | 4.57 | 4.29 | 4.22 | 0.02 | 0.10 | 0.01 | 1.805 | 1.208 | 116.27 | 22.6 |
| 9.6 | 1.71 | 1.58 | 1.76 | -0.06 | -0.02 | 0.01 | 4.58 | 4.22 | 4.25 | 0.05 | 0.11 | -0.03 | 1.782 | 1.221 | 118.84 | 22.8 |
| 9.7 | 1.50 | 1.62 | 1.70 | -0.10 | -0.07 | 0.05 | 4.63 | 4.22 | 4.27 | -0.02 | 0.10 | -0.06 | 1.770 | 1.235 | 121.42 | 23.0 |
| 9.8 | 1.34 | 1.49 | 1.56 | -0.05 | -0.06 | 0.07 | 4.55 | 4.40 | 4.37 | -0.05 | 0.04 | -0.03 | 1.752 | 1.268 | 125.91 | 23.7 |
| 9.9 | 1.15 | 1.25 | 1.38 | -0.04 | -0.03 | 0.05 | 4.52 | 4.38 | 4.30 | -0.02 | 0.08 | -0.04 | 1.709 | 1.287 | 129.13 | 24.0 |
| 10.0 | 1.07 | 1.15 | 1.35 | -0.03 | -0.10 | 0.10 | 4.34 | 4.30 | 4.28 | -0.04 | 0.08 | -0.06 | 1.683 | 1.280 | 129.77 | 23.8 |
| 10.1 | 1.08 | 1.08 | 1.26 | -0.02 | -0.08 | 0.14 | 4.38 | 4.30 | 4.35 | 0.02 | 0.01 | 0.01 | 1.678 | 1.293 | 132.39 | 24.1 |
| 10.2 | 0.92 | 0.94 | 1.08 | -0.10 | -0.07 | 0.08 | 4.41 | 4.33 | 4.40 | -0.01 | 0.03 | 0.08 | 1.653 | 1.324 | 136.87 | 24.8 |
| 10.3 | 0.80 | 0.76 | 0.90 | -0.09 | -0.08 | -0.01 | 4.34 | 4.27 | 4.31 | -0.11 | -0.01 | 0.06 | 1.613 | 1.335 | 139.36 | 25.1 |
| 10.4 | 0.74 | 0.66 | 0.84 | 0.02 | -0.06 | -0.04 | 4.30 | 4.15 | 4.22 | -0.12 | -0.01 | -0.01 | 1.587 | 1.330 | 140.20 | 25.0 |
| 10.5 | 0.65 | 0.64 | 0.81 | 0.06 | -0.07 | -0.02 | 4.36 | 4.11 | 4.25 | -0.04 | 0.00 | -0.09 | 1.581 | 1.341 | 142.76 | 25.3 |
| 10.6 | 0.42 | 0.53 | 0.64 | 0.01 | -0.09 | 0.06 | 4.36 | 4.11 | 4.29 | 0.01 | -0.04 | -0.10 | 1.552 | 1.370 | 147.20 | 26.0 |
| 10.7 | 0.24 | 0.44 | 0.49 | -0.06 | -0.04 | 0.07 | 4.25 | 4.02 | 4.20 | -0.03 | -0.09 | -0.07 | 1.511 | 1.375 | 149.12 | 26.3 |
| 10.8 | 0.13 | 0.41 | 0.45 | 0.01 | -0.01 | 0.07 | 4.10 | 4.04 | 4.18 | -0.12 | -0.06 | -0.10 | 1.492 | 1.376 | 150.64 | 26.4 |
| 10.9 | 0.07 | 0.24 | 0.30 | 0.09 | -0.01 | 0.16 | 4.03 | 4.07 | 4.18 | -0.05 | -0.08 | -0.10 | 1.467 | 1.396 | 154.24 | 27.0 |
| 11.0 | -0.06 | 0.05 | 0.17 | 0.07 | 0.07 | 0.18 | 3.96 | 3.94 | 4.13 | 0.00 | -0.07 | 0.01 | 1.426 | 1.406 | 156.78 | 27.5 |
| 11.1 | -0.15 | 0.03 | 0.03 | 0.06 | 0.05 | 0.12 | 3.84 | 3.81 | 4.08 | 0.00 | 0.03 | 0.02 | 1.394 | 1.404 | 157.94 | 27.6 |
| 11.2 | -0.24 | -0.02 | -0.10 | 0.06 | -0.02 | 0.16 | 3.72 | 3.77 | 4.00 | 0.04 | 0.03 | 0.02 | 1.363 | 1.406 | 159.60 | 27.9 |
| 11.3 | -0.25 | -0.08 | -0.23 | 0.02 | -0.05 | 0.13 | 3.61 | 3.74 | 3.93 | 0.04 | -0.02 | 0.07 | 1.338 | 1.405 | 160.93 | 28.1 |
| 11.4 | -0.32 | -0.20 | -0.36 | 0.04 | -0.02 | 0.14 | 3.55 | 3.72 | 3.83 | 0.03 | -0.08 | 0.08 | 1.307 | 1.414 | 163.39 | 28.6 |
| 11.5 | -0.35 | -0.31 | -0.48 | 0.04 | 0.04 | 0.07 | 3.43 | 3.63 | 3.70 | 0.06 | -0.07 | 0.14 | 1.270 | 1.412 | 164.58 | 28.9 |
| 11.6 | -0.35 | -0.41 | -0.54 | 0.01 | 0.04 | 0.01 | 3.37 | 3.55 | 3.53 | 0.07 | -0.04 | 0.09 | 1.240 | 1.405 | 165.17 | 29.1 |
| 11.7 | -0.41 | -0.50 | -0.56 | -0.01 | 0.07 | 0.02 | 3.33 | 3.43 | 3.46 | 0.07 | -0.05 | 0.03 | 1.215 | 1.402 | 166.26 | 29.3 |
| 11.8 | -0.47 | -0.55 | -0.68 | -0.04 | 0.09 | 0.08 | 3.27 | 3.32 | 3.37 | 0.08 | 0.01 | 0.03 | 1.183 | 1.403 | 167.76 | 29.7 |
| 11.9 | -0.54 | -0.58 | -0.73 | -0.06 | 0.03 | 0.07 | 3.21 | 3.23 | 3.19 | 0.03 | 0.03 | 0.10 | 1.152 | 1.393 | 168.04 | 29.9 |
| 12.0 | -0.62 | -0.65 | -0.72 | -0.02 | 0.02 | 0.00 | 3.12 | 3.17 | 3.10 | 0.01 | -0.01 | 0.10 | 1.127 | 1.390 | 169.02 | 30.2 |
| 12.1 | -0.67 | -0.72 | -0.76 | -0.01 | 0.06 | -0.02 | 3.01 | 3.08 | 3.01 | 0.05 | 0.00 | 0.04 | 1.095 | 1.385 | 169.80 | 30.5 |
| 12.2 | -0.72 | -0.79 | -0.80 | -0.06 | 0.05 | 0.01 | 2.90 | 2.97 | 2.92 | 0.05 | 0.03 | 0.02 | 1.062 | 1.378 | 170.44 | 30.9 |
| 12.3 | -0.71 | -0.83 | -0.83 | -0.05 | 0.04 | 0.04 | 2.79 | 2.84 | 2.80 | 0.00 | 0.03 | 0.02 | 1.032 | 1.362 | 169.76 | 31.0 |
| 12.4 | -0.73 | -0.86 | -0.84 | -0.02 | 0.05 | 0.04 | 2.74 | 2.74 | 2.71 | 0.03 | 0.03 | 0.05 | 1.009 | 1.353 | 170.06 | 31.2 |
| 12.5 | -0.78 | -0.91 | -0.87 | -0.06 | 0.05 | 0.02 | 2.65 | 2.61 | 2.60 | 0.04 | 0.07 | 0.05 | 0.976 | 1.343 | 170.14 | 31.6 |
| 12.6 | -0.80 | -0.91 | -0.87 | -0.08 | -0.01 | 0.03 | 2.55 | 2.47 | 2.49 | 0.01 | 0.08 | 0.05 | 0.945 | 1.324 | 169.14 | 31.7 |
| 12.7 | -0.81 | -0.87 | -0.85 | -0.06 | -0.02 | 0.01 | 2.44 | 2.35 | 2.39 | -0.02 | 0.03 | 0.06 | 0.920 | 1.301 | 167.49 | 31.6 |
| 12.8 | -0.80 | -0.83 | -0.84 | -0.04 | 0.00 | 0.00 | 2.37 | 2.26 | 2.32 | 0.00 | 0.04 | 0.04 | 0.904 | 1.281 | 166.17 | 31.3 |
| 12.9 | -0.83 | -0.80 | -0.83 | -0.07 | -0.04 | 0.03 | 2.29 | 2.21 | 2.26 | -0.01 | 0.04 | 0.04 | 0.888 | 1.268 | 165.81 | 31.3 |
| 13.0 | -0.83 | -0.78 | -0.85 | -0.05 | -0.04 | 0.02 | 2.18 | 2.15 | 2.18 | -0.04 | -0.01 | 0.07 | 0.867 | 1.253 | 165.13 | 31.4 |
| 13.5 | -0.76 | -0.76 | -0.78 | -0.03 | -0.02 | 0.00 | 1.81 | 1.86 | 1.82 | -0.01 | 0.00 | 0.02 | 0.781 | 1.173 | 160.50 | 31.3 |
| 14.0 | -0.66 | -0.65 | -0.66 | -0.03 | -0.02 | 0.01 | 1.57 | 1.57 | 1.55 | -0.02 | 0.00 | 0.00 | 0.721 | 1.084 | 153.80 | 30.3 |
| 14.5 | -0.56 | -0.53 | -0.56 | 0.00 | 0.00 | 0.00 | 1.36 | 1.35 | 1.32 | 0.00 | 0.01 | 0.00 | 0.671 | 1.000 | 146.97 | 29.2 |
| 15.0 | -0.47 | -0.42 | -0.44 | -0.01 | -0.01 | 0.00 | 1.21 | 1.17 | 1.18 | -0.01 | -0.01 | -0.01 | 0.642 | 0.924 | 140.51 | 27.7 |
| 15.5 | -0.36 | -0.34 | -0.38 | -0.03 | 0.01 | 0.03 | 1.05 | 1.06 | 1.07 | 0.00 | 0.00 | 0.00 | 0.617 | 0.859 | 134.97 | 26.4 |
| 16.0 | -0.27 | -0.26 | -0.27 | -0.01 | 0.01 | 0.01 | 0.96 | 0.95 | 0.93 | -0.03 | 0.01 | 0.00 | 0.598 | 0.790 | 128.19 | 24.8 |
| 16.5 | -0.17 | -0.20 | -0.18 | 0.00 | 0.00 | 0.01 | 0.87 | 0.86 | 0.84 | 0.01 | 0.00 | 0.01 | 0.590 | 0.728 | 121.74 | 22.8 |
| 17.0 | -0.12 | -0.12 | -0.12 | -0.03 | -0.01 | 0.02 | 0.80 | 0.81 | 0.78 | -0.01 | 0.01 | 0.01 | 0.584 | 0.680 | 117.23 | 21.4 |
| 17.5 | -0.03 | -0.05 | -0.05 | -0.01 | 0.01 | 0.00 | 0.74 | 0.73 | 0.73 | -0.02 | 0.00 | 0.01 | 0.589 | 0.623 | 110.58 | 19.1 |
| 18.0 | -0.01 | 0.00 | -0.03 | 0.00 | -0.01 | 0.00 | 0.71 | 0.70 | 0.70 | -0.01 | 0.01 | 0.02 | 0.589 | 0.599 | 109.34 | 18.3 |
| 18.5 | 0.06 | 0.06 | 0.06 | 0.00 | 0.00 | 0.00 | 0.68 | 0.68 | 0.67 | -0.01 | 0.01 | 0.01 | 0.608 | 0.555 | 104.07 | 15.9 |
| 19.0 | 0.05 | 0.05 | 0.07 | 0.00 | -0.02 | -0.01 | 0.65 | 0.64 | 0.63 | -0.01 | 0.00 | 0.01 | 0.593 | 0.540 | 103.92 | 16.2 |
| 19.5 | 0.01 | 0.04 | 0.03 | 0.00 | 0.00 | -0.02 | 0.64 | 0.63 | 0.61 | -0.01 | -0.01 | 0.00 | 0.572 | 0.548 | 108.32 | 17.4 |
| 20.0 | 0.05 | 0.04 | 0.06 | 0.01 | 0.00 | 0.00 | 0.56 | 0.55 | 0.54 | -0.01 | 0.00 | 0.01 | 0.549 | 0.500 | 101.33 | 17.1 |
| 20.5 | 0.06 | 0.08 | 0.09 | 0.01 | -0.01 | 0.01 | 0.48 | 0.48 | 0.48 | -0.01 | 0.00 | 0.00 | 0.531 | 0.452 | 94.01 | 16.7 |
| 21.0 | 0.10 | 0.12 | 0.13 | 0.01 | -0.01 | 0.00 | 0.44 | 0.45 | 0.44 | 0.00 | 0.00 | 0.00 | 0.536 | 0.414 | 88.17 | 15.3 |
| 21.5 | 0.13 | 0.14 | 0.15 | 0.00 | 0.00 | 0.00 | 0.39 | 0.39 | 0.41 | 0.00 | -0.01 | 0.00 | 0.531 | 0.376 | 81.86 | 14.5 |
| 22.0 | 0.17 | 0.17 | 0.17 | 0.00 | 0.00 | 0.00 | 0.36 | 0.36 | 0.37 | 0.00 | -0.01 | 0.00 | 0.535 | 0.339 | 75.60 | 13.4 |
| 22.5 | 0.19 | 0.19 | 0.19 | 0.01 | 0.00 | 0.00 | 0.32 | 0.33 | 0.33 | 0.00 | 0.00 | 0.00 | 0.534 | 0.306 | 69.75 | 12.7 |
| 23.0 | 0.22 | 0.22 | 0.22 | 0.00 | 0.00 | 0.00 | 0.29 | 0.30 | 0.30 | 0.00 | -0.01 | 0.00 | 0.542 | 0.272 | 63.36 | 11.6 |

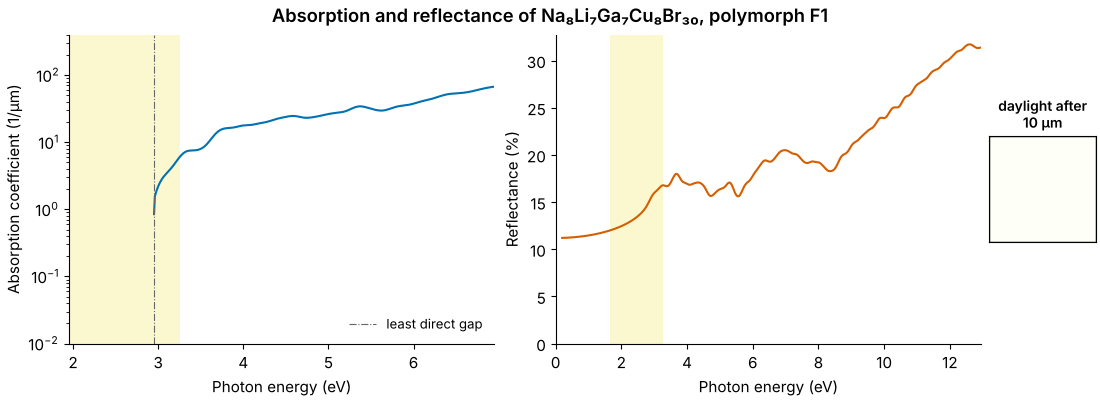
The absorption coefficient of the mean permittivity (left), and the reflectance face on as a mean over polarisations, smoothed by 0.05 eV (middle), moved up by 0.99 eV to HSE06's gap. Yellow marks the visible range. The square is the colour of daylight after 10 µm of the crystal, with no loss to reflection.

Daylight that has passed 10 µm of the crystal has the CIELAB coordinates L* 100, a* -2, b* 4, which is colourless. With no shift it has L* 22, a* 66, b* 39, which is dark red. Daylight and the eye are the CIE's standards, D65 and the observer of 1931. Excitons, which are left out, absorb below the gap, and so could colour it.

These are the most prominent peaks of the mean ε₂ between bands below 13 eV, after smoothing by 0.1 eV. The shares are those of the transitions within 0.25 eV of each, by the shells on which they start and end.

| Energy (eV) | ε₂ | Largest shares |
| --- | --- | --- |
| 7.04 | 4.08 | Br p → Ga p 15%, Br p → Br p 14% and Cu d → Br p 8% |
| 9.80 | 4.40 | Br p → Br p 16% and Br p → Br d 13% |

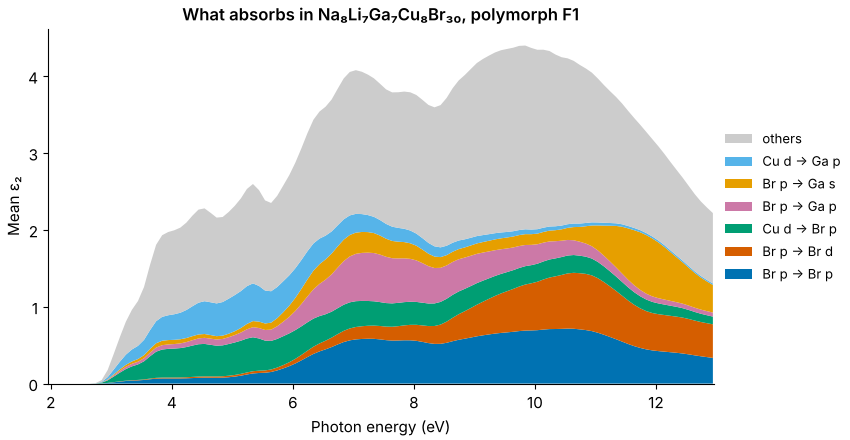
The mean ε₂, moved up by 0.99 eV to HSE06's gap, smoothed by 0.1 eV and split by the shells on which its transitions start and end. The shares are those at the coarser mesh's points, by the states' weights in the atoms' spheres.

#### Energy loss and films

A fast electron loses energy in proportion to −Im(1/ε), which peaks at a plasmon, where ε₁ passes through zero. A peak at which ε₁ stays far from zero comes from transitions between bands, and the main plasmon can lie above the range shown. Local fields, which are left out, move such peaks, and transitions above 30 eV count here only by their static part. The curve is highest near the end of its range, and isn't reliable there, since local fields can damp such a rise strongly and the calculated bands are running out.

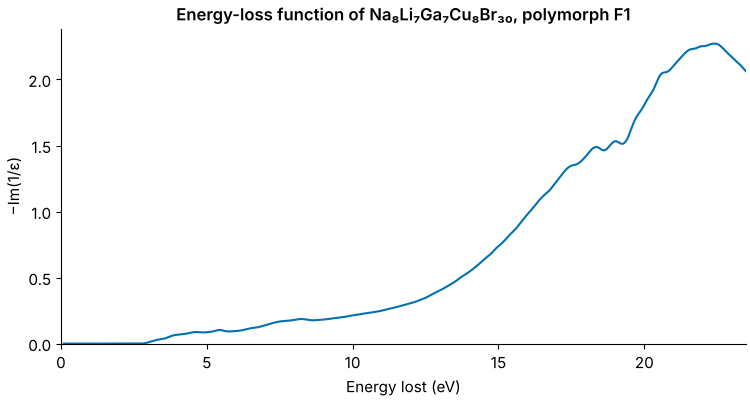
The loss function of the mean permittivity, as fast electrons would see it at small angles, moved up by 0.99 eV to HSE06's gap, smoothed by 0.1 eV.

A free-standing film of thickness d passes the share |(1 − r²) e^(iδ) / (1 − r² e^(2iδ))|² of the light, with r = (√ε − 1)/(√ε + 1) and δ = 2π √ε d/λ. The table gives it in %, for the mean permittivity.

| Wavelength (nm) | 50 nm | 200 nm | 1000 nm |
| --- | --- | --- | --- |
| 193 | 5.3 | 0.0 | 0.0 |
| 248 | 21.6 | 0.4 | 0.0 |
| 355 | 43.2 | 14.1 | 0.0 |
| 405 | 48.3 | 35.3 | 3.3 |
| 486 | 58.4 | 78.1 | 97.3 |
| 589 | 65.1 | 61.4 | 89.6 |
| 656 | 69.0 | 73.8 | 67.1 |
| 1064 | 84.1 | 78.7 | 85.1 |
| 1550 | 91.6 | 63.4 | 65.8 |
| 2500 | 96.6 | 70.9 | 66.3 |

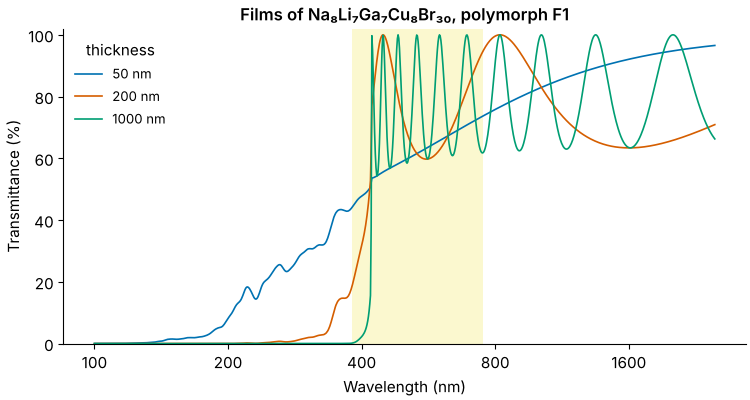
The transmittance of free-standing films of fine grains, with their interference fringes, moved up by 0.99 eV to HSE06's gap. Yellow marks the visible range.

#### Refractive index

Under the gap the principal indices are the roots of the tensor's eigenvalues, and the birefringence is the greatest less the least. The lattice's part, which lowers the index in the infrared, is left out.

| Wavelength (nm) | Least | Middle | Greatest | Mean | Birefringence |
| --- | --- | --- | --- | --- | --- |
| 486 | 2.112 | 2.176 | 2.226 | 2.171 | 0.114 |
| 589 | 2.059 | 2.106 | 2.141 | 2.102 | 0.082 |
| 656 | 2.040 | 2.083 | 2.114 | 2.079 | 0.074 |
| 1064 | 1.999 | 2.034 | 2.059 | 2.031 | 0.060 |
| 1550 | 1.987 | 2.020 | 2.043 | 2.017 | 0.056 |
| 2500 | 1.981 | 2.013 | 2.035 | 2.010 | 0.055 |
| 5000 | 1.978 | 2.010 | 2.032 | 2.006 | 0.054 |

The Abbe number is (n₅₈₉ − 1)/(n₄₈₆ − n₆₅₆) = 1.1017/0.09217 = 12. Infrared phonons and excitons, which are missing, would both lower it.

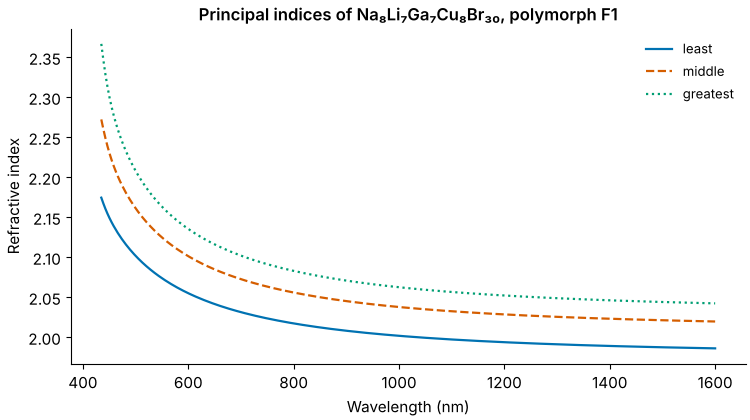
The three principal refractive indices where the crystal doesn't absorb by direct transitions, moved up by 0.99 eV to HSE06's gap. The lattice's part is left out.

Up to 2.21 eV the mean permittivity fits Sellmeier's form n² = 2.6519 + 1.3702 λ²/(λ² − 0.07783), with λ in µm, and misses by 3.5e-04 as a root mean square. From it come the group index, n − λ dn/dλ, and the dispersion of the group velocity, λ³/(2πc²) d²n/dλ². The lattice's part, which turns the dispersion negative in the infrared, is left out.

| Wavelength (nm) | Index | Group index | Dispersion (fs²/mm) |
| --- | --- | --- | --- |
| 589 | 2.102 | 2.345 | 1025 |
| 656 | 2.080 | 2.257 | 784 |
| 1064 | 2.031 | 2.084 | 329 |
| 1550 | 2.017 | 2.040 | 201 |
| 2500 | 2.010 | 2.019 | 117 |

#### Excitons

The gap is indirect, so this is the exciton between the two band edges, and not the one that light makes directly. The band structure's run gave the edges' curvatures along x, y and z, as inverse masses in units of the free electron's: 0.105, 0.163, 0.147 for holes and 0.425, 0.331, 0.320 for electrons. Their means are 0.138 and 0.359, so the reduced mass is μ = 1/(0.138 + 0.359) = 2.012. With the electronic permittivity ε = 4.02, the hydrogen model binds an exciton by 13.606 eV × μ/ε² = 1693 meV, at a radius of 0.529 Å × ε/μ = 1.1 Å. That radius is under 8 Å, the least at which the model is trusted here, so the number only says that the exciton is tightly bound.

#### As a solar absorber

A film of thickness d with a mirror behind it absorbs the share 1 − exp(−2αd) of each energy in the standard spectrum AM1.5G (ASTM G173, 1000 W/m²), which gives its short-circuit current J. Its dark current is taken as the emission of a perfect absorber with its gap of 2.9236 eV, without spin–orbit coupling, at 300 K: J₀ = 2πq (kT)³ (x² + 2x + 2) exp(−x)/(h³c²) = 2.74e-43 mA/cm², with q the electron's charge and x the gap over kT. So a weak edge lowers the current, and isn't allowed to raise the open-circuit voltage, V = kT ln(J/J₀ + 1)/q. The efficiency is the greatest power on the diode's curve, J × V × the fill factor, over the sunlight's. All the sunlight above the gap would give 2.3 mA/cm² and 5.6%, which is Shockley and Queisser's limit. Defects, reflection and transport are left out.

| Thickness (nm) | J (mA/cm²) | Share of the light above the gap (%) | V (V) | Fill factor | Efficiency (%) |
| --- | --- | --- | --- | --- | --- |
| 50 | 0.89 | 38 | 2.530 | 0.943 | 2.1 |
| 100 | 1.32 | 58 | 2.541 | 0.944 | 3.2 |
| 200 | 1.73 | 75 | 2.548 | 0.944 | 4.2 |
| 500 | 2.05 | 89 | 2.552 | 0.944 | 4.9 |
| 1000 | 2.13 | 93 | 2.553 | 0.944 | 5.1 |
| 2000 | 2.14 | 93 | 2.553 | 0.944 | 5.2 |
| 5000 | 2.15 | 93 | 2.553 | 0.944 | 5.2 |

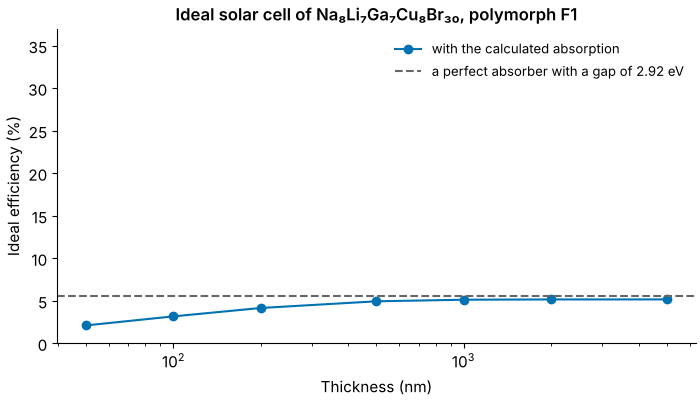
An ideal solar cell's efficiency against the film's thickness, with two passes of the light and a perfect absorber's dark current.

#### Error bars

Each value was found again from the coarser mesh's spectrum, and with the gap raised by its own error bar. Its error bar is the root of the sum of the two changes' squares. That covers the sampling of the Brillouin zone alone. The last column has each value with r²SCAN+rVV10's own gap, and so shows how much it hangs on the functional. Neither covers excitons, local fields or the lattice's motion.

|  | Finer mesh | Coarser mesh | Gap raised by its error bar | ± | With no shift |
| --- | --- | --- | --- | --- | --- |
| Mean electronic permittivity after the shift | 4.022 | 3.998 | 4.020 | 0.024 | 4.525 |
| Least principal permittivity | 3.907 | 3.903 | 3.905 | 0.004 | 4.366 |
| Greatest principal permittivity | 4.122 | 4.125 | 4.120 | 0.004 | 4.668 |
| Mean index at 589 nm | 2.1017 | 2.0950 | 2.1009 | 0.0068 | – |
| Birefringence at 589 nm without local fields | 0.0820 | 0.0845 | 0.0818 | 0.0026 | – |
| Abbe number | 12.0 | 11.9 | 12.0 | 0.1 | – |
| Energy at which absorption first reaches 1 per µm (eV) | 2.953 | 2.952 | 2.955 | 0.003 | 1.978 |
| Absorption 0.5 eV above the least direct gap (1/µm) | 7.63 | 6.40 | 7.63 | 1.23 | 5.33 |
| Absorption 1 eV above the least direct gap (1/µm) | 17.32 | 17.32 | 17.34 | 0.02 | 12.75 |
| Ideal solar efficiency of a 500 nm film (%) | 4.95 | 4.98 | 4.89 | 0.07 | 21.83 |
| Ideal solar efficiency of a 2 µm film (%) | 5.17 | 5.17 | 5.09 | 0.07 | 23.12 |
| Solar limit of a perfect absorber with the same gap (%) | 5.55 | 5.55 | 5.49 | 0.06 | 24.29 |
| Reflectance at 589 nm (%) | 12.62 | 12.52 | 12.60 | 0.10 | 16.95 |

The error bar of HSE06's gaps is the 0.0046 eV between its two meshes, and covers the mesh alone.

#### Limits

The shift rests on HSE06. Another hybrid can give another gap, which the error bars don't cover.

The exciton's radius is too small for the hydrogen model, so its binding is only a rough size.

Local fields differ between the axes, so they can change the birefringence by far more than its error bar here. A self-consistent response to a field includes them, and this spectrum doesn't.

Gaussians at a few k-points give the absorption just above the edge as separate bumps, and what they spill under the least direct gap is cut from ε₂ but kept in ε₁. So the onset and any thin film's efficiency are rough.




Further known sources of error: the limited number of empty bands.
